# Simulated properties of VBSO3, polymorph S14

The nominal charges in VBSO3 are V +5, B +3, S -2 and O -2. A structure search gave the polymorphs and their orderings their names. “The learned potential” is the interatomic potential of that search. Our DFT code, like VASP, is a plane-wave DFT code. r²SCAN+EpsX is a hybrid whose share of exact exchange is set by the crystal's calculated ε∞. These logs supplement a report on the compound, whose other calculations supply the inputs that aren't derived here.

S14, an ordered state, as relaxed in r²SCAN+rVV10 with no U, in fractional coordinates:
P-1; a 6.131, b 10.329, c 10.743, α 96.5, β 97.3, γ 104.9
V 2i 0.193 0.516 0.254
V 2i 0.410 0.269 0.583
V 2i 0.337 0.995 0.748
V 2i 0.099 0.221 0.394
B 2i 0.614 0.261 0.343
B 2i 0.842 0.044 0.731
B 2i 0.960 0.285 0.667
B 2i 0.695 0.495 0.277
S 2i 0.177 0.404 0.042
S 2i 0.265 0.603 0.058
S 2i 0.328 0.098 0.955
S 2i 0.240 0.899 0.936
O 2i 0.974 0.959 0.687
O 2i 0.090 0.265 0.564
O 2i 0.754 0.179 0.361
O 2i 0.753 0.325 0.626
O 2i 0.537 0.556 0.316
O 2i 0.658 0.358 0.265
O 2i 0.433 0.247 0.410
O 2i 0.897 0.573 0.252
O 2i 0.381 0.124 0.643
O 2i 0.124 0.366 0.328
O 2i 0.643 0.985 0.767
O 2i 0.932 0.181 0.741
V has 5 or 6 S/O at 1.67–2.42 Å; B has 3 or 4 O at 1.34–1.59 Å; S–S contacts of 1.97 Å; V–V contacts of 2.51 Å.
By those neighbours, the V polyhedra share corners and edges with one another and form chains; the B polyhedra share corners with one another and form isolated groups. All the bonds between cations and anions together form sheets.

A calculation below may use another cell or other axes, or relax the structure again.

## Thermal expansion and heat capacity of polymorph S14

The phonons here are calculated in the learned interatomic potential that was used for the structure search.

A harmonic crystal doesn't expand. A real one does because its frequencies change with strain, so that straining it can lower the phonons' free energy at the cost of some elastic energy. Two routes are taken. The first expands to first order about the static structure, which gives every direction. The second finds the least of the free energy over several volumes, which also gives the bulk modulus against temperature, but it keeps the static shape of the cell at each volume. Neither includes the change of frequency that the phonons' own amplitudes bring.

### Polymorph S14

The structure (P-1, 48 atoms) was taken from DFT and relaxed again in the learned potential, since phonons need a structure at rest in the forces that are used. Its volume went from 13.426 to 13.572 Å³ per atom, a change of 1.1%, and the furthest that an atom moved within the cell was 0.506 Å. The conventional cell is then a = 6.129, b = 10.284 and c = 10.955 Å, with α = 99.3°, β = 94.0° and γ = 105.6°.

The force constants come from moving each of the 48 atoms of the primitive cell by ±0.02 Å along three axes, in a supercell of 3216 atoms whose shortest repeat is 36.7 Å. On a mesh of 10×6×6 wave vectors, which avoids Γ, the frequencies reach 41.60 THz and average 14.93 THz. The lowest is 0.33 THz, so none is imaginary.

The mesh's modes are spread as follows, per atom of the crystal. Each mode is divided among the elements by their shares of its kinetic energy.

| Frequency (THz) | All | B | O | S | V |
| --- | --- | --- | --- | --- | --- |
| 0.00 to 1.39 | 0.0247 | 0.0013 | 0.0077 | 0.0092 | 0.0064 |
| 1.39 to 2.77 | 0.1946 | 0.0052 | 0.0509 | 0.1106 | 0.0279 |
| 2.77 to 4.16 | 0.1988 | 0.0100 | 0.0889 | 0.0568 | 0.0431 |
| 4.16 to 5.55 | 0.1869 | 0.0103 | 0.1013 | 0.0315 | 0.0439 |
| 5.55 to 6.93 | 0.2001 | 0.0114 | 0.1224 | 0.0229 | 0.0434 |
| 6.93 to 8.32 | 0.2485 | 0.0071 | 0.0880 | 0.1084 | 0.0450 |
| 8.32 to 9.71 | 0.1844 | 0.0071 | 0.0770 | 0.0515 | 0.0489 |
| 9.71 to 11.09 | 0.1920 | 0.0072 | 0.0883 | 0.0205 | 0.0760 |
| 11.09 to 12.48 | 0.1416 | 0.0072 | 0.0726 | 0.0053 | 0.0564 |
| 12.48 to 13.87 | 0.1375 | 0.0149 | 0.0898 | 0.0007 | 0.0321 |
| 13.87 to 15.25 | 0.0826 | 0.0077 | 0.0579 | 0.0002 | 0.0169 |
| 15.25 to 16.64 | 0.0931 | 0.0095 | 0.0739 | 0.0002 | 0.0095 |
| 16.64 to 18.03 | 0.0890 | 0.0083 | 0.0240 | 0.0520 | 0.0047 |
| 18.03 to 19.41 | 0.1513 | 0.0271 | 0.0848 | 0.0297 | 0.0096 |
| 19.41 to 20.80 | 0.1080 | 0.0286 | 0.0722 | 0.0002 | 0.0071 |
| 20.80 to 22.19 | 0.1378 | 0.0667 | 0.0673 | 0.0001 | 0.0037 |
| 22.19 to 23.57 | 0.0458 | 0.0205 | 0.0234 | 0.0000 | 0.0019 |
| 23.57 to 24.96 | 0.0019 | 0.0003 | 0.0016 | 0.0000 | 0.0000 |
| 24.96 to 26.35 | 0.0815 | 0.0065 | 0.0636 | 0.0000 | 0.0114 |
| 26.35 to 27.73 | 0.0833 | 0.0227 | 0.0589 | 0.0000 | 0.0017 |
| 27.73 to 29.12 | 0.0417 | 0.0256 | 0.0149 | 0.0000 | 0.0012 |
| 29.12 to 30.51 | 0.0417 | 0.0021 | 0.0312 | 0.0000 | 0.0083 |
| 30.51 to 31.89 | 0.0417 | 0.0051 | 0.0365 | 0.0000 | 0.0001 |
| 33.28 to 34.67 | 0.0417 | 0.0306 | 0.0108 | 0.0000 | 0.0002 |
| 36.05 to 37.44 | 0.0524 | 0.0249 | 0.0273 | 0.0000 | 0.0003 |
| 37.44 to 38.83 | 0.0309 | 0.0213 | 0.0095 | 0.0000 | 0.0001 |
| 38.83 to 40.21 | 0.0812 | 0.0527 | 0.0284 | 0.0000 | 0.0002 |
| 40.21 to 41.60 | 0.0854 | 0.0581 | 0.0272 | 0.0000 | 0.0001 |

#### Heat capacity and entropy

With x = hν/kT, a mode adds k·x²eˣ/(eˣ − 1)² to the heat capacity, k[x/(eˣ − 1) − ln(1 − e⁻ˣ)] to the entropy, and hν/2 + kT ln(1 − e⁻ˣ) to the free energy. These are averaged over the mesh, and given per atom. The mean square frequency is 339.06 THz², which corresponds to a Debye temperature of (h/k)·√(5⟨ν²⟩/3) = 1141 K.

| T (K) | Free energy (meV) | Energy (meV) | Entropy (k) | Cv (k) | Cv (J/(g K)) |
| --- | --- | --- | --- | --- | --- |
| 0 | 92.64 | 92.64 | 0.0000 | 0.0000 | 0.0000 |
| 30 | 92.61 | 92.74 | 0.0526 | 0.1312 | 0.0461 |
| 40 | 92.54 | 92.89 | 0.1026 | 0.2218 | 0.0780 |
| 50 | 92.43 | 93.12 | 0.1622 | 0.3167 | 0.1114 |
| 75 | 91.89 | 94.07 | 0.3364 | 0.5584 | 0.1964 |
| 100 | 90.96 | 95.52 | 0.5290 | 0.7892 | 0.2776 |
| 125 | 89.61 | 97.45 | 0.7281 | 0.9988 | 0.3514 |
| 150 | 87.83 | 99.81 | 0.9271 | 1.1861 | 0.4173 |
| 200 | 82.99 | 105.63 | 1.3133 | 1.5017 | 0.5283 |
| 250 | 76.54 | 112.66 | 1.6764 | 1.7532 | 0.6168 |
| 300 | 68.58 | 120.66 | 2.0146 | 1.9550 | 0.6877 |
| 350 | 59.22 | 129.45 | 2.3286 | 2.1177 | 0.7450 |
| 400 | 48.55 | 138.87 | 2.6203 | 2.2497 | 0.7914 |
| 450 | 36.67 | 148.80 | 2.8917 | 2.3573 | 0.8293 |
| 500 | 23.66 | 159.15 | 3.1448 | 2.4455 | 0.8603 |
| 600 | −5.46 | 180.84 | 3.6032 | 2.5785 | 0.9071 |
| 700 | −38.29 | 203.48 | 4.0080 | 2.6712 | 0.9397 |
| 800 | −74.41 | 226.80 | 4.3693 | 2.7377 | 0.9631 |
| 900 | −113.49 | 250.61 | 4.6947 | 2.7865 | 0.9803 |
| 1000 | −155.24 | 274.79 | 4.9903 | 2.8233 | 0.9932 |

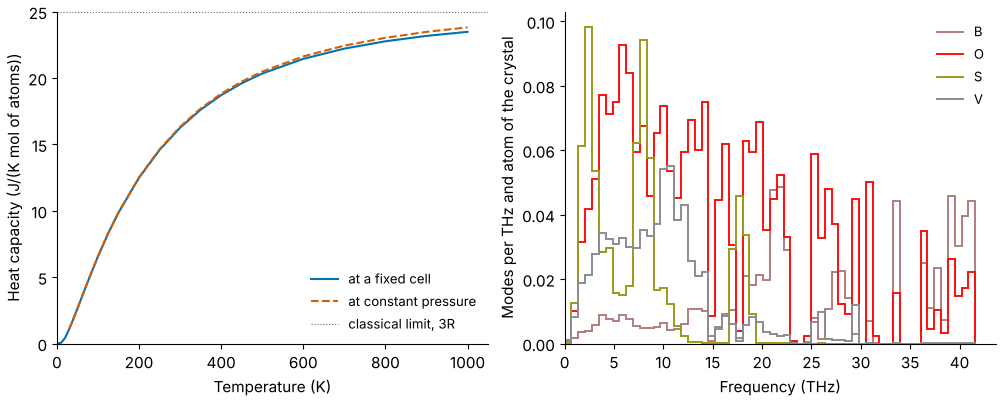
The lattice's heat capacity in S14 (left), and the density of the phonons from which it comes, divided among the elements by their shares of each mode's kinetic energy (right).

#### Stiffness

The cell was strained by ±0.6% in each of the six Voigt directions, with shears as engineering strains, and its atoms were relaxed each time. x, y and z are the Cartesian axes in which the conventional cell's unit vectors are a = (1.000, −0.003, −0.001), b = (−0.266, 0.964, −0.015), c = (−0.070, −0.172, 0.983). Stresses are in GPa, and positive in tension.

| Strain | xx | yy | zz | yz | xz | xy | Energy (meV/atom) | Largest shift (Å) |
| --- | --- | --- | --- | --- | --- | --- | --- | --- |
| +xx | 1.215 | 0.057 | 0.035 | 0.017 | −0.104 | −0.059 | 0.309 | 0.102 |
| −xx | −1.228 | −0.052 | −0.030 | −0.028 | 0.105 | 0.066 | 0.312 | 0.096 |
| +yy | 0.056 | 0.589 | 0.139 | −0.023 | −0.010 | −0.084 | 0.153 | 0.043 |
| −yy | −0.050 | −0.589 | −0.139 | 0.015 | 0.012 | 0.088 | 0.154 | 0.045 |
| +zz | 0.038 | 0.143 | 0.256 | −0.024 | 0.006 | −0.004 | 0.063 | 0.097 |
| −zz | −0.029 | −0.136 | −0.230 | 0.009 | −0.005 | 0.008 | 0.060 | 0.108 |
| +yz | 0.024 | −0.019 | −0.016 | 0.076 | 0.017 | −0.013 | 0.023 | 0.011 |
| −yz | −0.027 | 0.016 | 0.012 | −0.076 | −0.016 | 0.012 | 0.024 | 0.011 |
| +xz | −0.109 | −0.013 | 0.000 | 0.014 | 0.089 | −0.007 | 0.027 | 0.040 |
| −xz | 0.102 | 0.009 | −0.007 | −0.016 | −0.093 | 0.004 | 0.027 | 0.034 |
| +xy | −0.066 | −0.086 | −0.010 | −0.014 | −0.006 | 0.267 | 0.072 | 0.036 |
| −xy | 0.061 | 0.085 | 0.005 | 0.012 | 0.005 | −0.271 | 0.073 | 0.031 |

Each column of the stiffness is the difference between two such stresses over 0.012. So C₁₁ = (1.215 − (−1.228))/0.012 = 203.6 GPa. Making the matrix symmetric and giving it the relaxed structure's symmetry changes no entry by more than 0.3 GPa.

| C (GPa) | xx | yy | zz | yz | xz | xy |
| --- | --- | --- | --- | --- | --- | --- |
| xx | 203.6 | 9.0 | 5.5 | 4.0 | −17.5 | −10.5 |
| yy | 9.0 | 98.2 | 23.2 | −3.0 | −1.9 | −14.3 |
| zz | 5.5 | 23.2 | 40.5 | −2.6 | 0.7 | −1.1 |
| yz | 4.0 | −3.0 | −2.6 | 12.7 | 2.6 | −2.1 |
| xz | −17.5 | −1.9 | 0.7 | 2.6 | 15.2 | −0.9 |
| xy | −10.5 | −14.3 | −1.1 | −2.1 | −0.9 | 44.8 |

Its least eigenvalue is 9.8 GPa, so it resists every strain. Its inverse is the compliance S, and one over the sum of S's upper left nine entries is the static bulk modulus under even pressure, 32.0 GPa.

#### Grüneisen parameters

The force constants were calculated again in each of the twelve strained cells. A mode with eigenvector e and angular frequency ω then has γᵢ = −⟨e|∂D/∂εᵢ|e⟩/(2ω²) = −∂ln ω/∂εᵢ, where D is the dynamical matrix, and its volume parameter is the mean of γ along x, y and z. The optical modes at Γ are these. Modes within 0.005 THz share their mean. No separate long-range electric term is added to the phonons, so the splitting of longitudinal from transverse optical modes is missing at Γ and rough near it.

| Mode | THz | Mostly | γ xx | γ yy | γ zz | γ volume |
| --- | --- | --- | --- | --- | --- | --- |
| 4 | 0.77 | O 56% | 15.42 | 4.53 | 17.36 | 12.44 |
| 5 | 1.80 | S 80% | −1.49 | 2.30 | −0.27 | 0.18 |
| 6 | 1.93 | S 64% | 1.96 | 1.73 | 3.43 | 2.37 |
| 7 | 2.09 | S 72% | 2.49 | 1.89 | 3.66 | 2.68 |
| 8 | 2.24 | S 61% | 1.44 | 1.65 | 3.62 | 2.24 |
| 9 | 2.28 | S 43% | 4.47 | 1.88 | 3.64 | 3.33 |
| 10 | 2.47 | S 54% | 0.80 | 1.21 | 0.48 | 0.83 |
| 11 | 2.50 | S 59% | 0.34 | 0.91 | 0.95 | 0.73 |
| 12 | 2.56 | V 35% | 0.36 | 0.04 | 1.15 | 0.52 |
| 13 | 2.76 | O 40% | 0.44 | −0.13 | 1.25 | 0.52 |
| 14 | 2.80 | S 52% | 1.96 | 0.89 | 2.90 | 1.92 |
| 15 | 3.09 | S 80% | −1.85 | 2.24 | 1.76 | 0.72 |
| 16 | 3.14 | S 75% | 1.57 | 2.85 | 1.35 | 1.92 |
| 17 | 3.44 | O 70% | 0.14 | −0.46 | 1.50 | 0.39 |
| 18 | 3.48 | O 49% | 0.95 | 0.37 | 1.63 | 0.98 |
| 19 | 3.63 | O 65% | 0.75 | −0.24 | 0.99 | 0.50 |
| 20 | 3.74 | O 59% | 1.21 | 0.58 | 1.61 | 1.13 |
| 21 | 4.10 | O 63% | −0.02 | −0.19 | −0.20 | −0.14 |
| 22 | 4.36 | O 44% | 1.19 | 0.38 | 0.90 | 0.82 |
| 23 | 4.43 | O 69% | −0.12 | −0.29 | 0.55 | 0.04 |
| 24 | 4.65 | O 55% | 0.61 | 1.13 | 0.23 | 0.66 |
| 25 | 4.75 | S 62% | −0.24 | 0.68 | −1.34 | −0.30 |
| 26 | 4.89 | O 46% | 0.17 | −0.09 | 0.12 | 0.07 |
| 27 | 5.00 | O 57% | 1.20 | −0.55 | 0.37 | 0.34 |
| 28 | 5.15 | O 52% | 0.59 | 0.11 | −0.17 | 0.18 |
| 29 | 5.51 | O 79% | 0.73 | 0.19 | 1.15 | 0.69 |
| 30 | 5.67 | O 70% | 0.57 | 0.36 | 0.89 | 0.60 |
| 31 | 5.74 | O 52% | 1.05 | 0.31 | 1.01 | 0.79 |
| 32 | 5.83 | O 59% | 0.11 | −0.14 | 0.45 | 0.14 |
| 33 | 5.89 | O 55% | 0.37 | 0.43 | 0.96 | 0.59 |
| 34 | 6.20 | O 52% | −0.30 | 0.17 | −0.38 | −0.17 |
| 35 | 6.24 | O 61% | −0.27 | 0.03 | −0.04 | −0.09 |
| 36 | 6.39 | V 43% | 0.92 | 0.09 | 0.47 | 0.49 |
| 37 | 6.68 | O 66% | 0.72 | 1.20 | 1.28 | 1.07 |
| 38 | 6.69 | O 72% | 0.41 | 0.75 | 0.18 | 0.45 |
| 39 | 6.90 | O 50% | 0.40 | 0.59 | 0.79 | 0.59 |
| 40 | 7.08 | O 58% | 0.01 | 0.31 | 0.60 | 0.31 |
| 41 | 7.16 | O 58% | 0.60 | 0.56 | 0.17 | 0.44 |
| 42 | 7.29 | S 55% | −0.09 | 0.43 | 0.25 | 0.19 |
| 43 | 7.34 | O 42% | 0.90 | 0.95 | 0.89 | 0.91 |
| 44 | 7.38 | S 61% | 0.08 | 0.55 | 0.86 | 0.50 |
| 45 | 7.65 | O 47% | 0.00 | 0.32 | 0.06 | 0.13 |
| 46 | 7.73 | O 41% | 0.50 | 0.40 | 0.78 | 0.56 |
| 47 | 7.74 | S 57% | 0.24 | 0.31 | −0.25 | 0.10 |
| 48 | 7.89 | O 53% | 0.12 | −0.15 | −0.39 | −0.14 |
| 49 | 8.05 | S 76% | 0.24 | 0.32 | 0.53 | 0.36 |
| 50 | 8.14 | S 60% | −0.02 | 0.43 | 0.42 | 0.28 |
| 51 | 8.27 | O 51% | −0.03 | 0.41 | 0.16 | 0.18 |
| 52 | 8.28 | S 37% | 0.15 | 0.41 | 0.64 | 0.40 |
| 53 | 8.39 | S 58% | 0.07 | 0.13 | 0.00 | 0.06 |
| 54 | 8.63 | V 33% | 0.02 | 0.11 | 0.21 | 0.11 |
| 55 | 8.69 | S 51% | 0.90 | 0.82 | 0.95 | 0.89 |
| 56 | 8.93 | S 37% | 1.02 | 1.16 | 1.51 | 1.23 |
| 57 | 9.20 | O 53% | 0.88 | 0.64 | 0.91 | 0.81 |
| 58 | 9.38 | O 61% | 0.76 | 0.18 | 0.16 | 0.36 |
| 59 | 9.44 | O 65% | 0.50 | −0.19 | −0.11 | 0.06 |
| 60 | 9.61 | O 72% | 0.85 | 0.19 | 0.28 | 0.44 |
| 61 | 9.80 | O 52% | 1.32 | 0.55 | 0.53 | 0.80 |
| 62 | 9.96 | O 46% | 1.11 | 0.61 | 0.63 | 0.78 |
| 63 | 10.08 | V 41% | 0.86 | 0.70 | 0.58 | 0.71 |
| 64 | 10.21 | O 41% | 0.49 | 0.50 | 0.61 | 0.53 |
| 65 | 10.32 | O 44% | 0.33 | 0.45 | 0.49 | 0.43 |
| 66 | 10.46 | O 58% | 0.48 | 0.40 | −0.08 | 0.26 |
| 67 | 10.55 | V 52% | 1.18 | 0.51 | 0.74 | 0.81 |
| 68 | 10.77 | V 46% | 0.99 | 0.88 | 0.09 | 0.65 |
| 69 | 11.15 | O 45% | 0.17 | 0.59 | 0.44 | 0.40 |
| 70 | 11.22 | O 60% | −0.18 | 0.67 | 0.33 | 0.27 |
| 71 | 11.41 | O 48% | 0.49 | 1.08 | 0.81 | 0.79 |
| 72 | 11.48 | O 51% | 0.33 | 1.09 | 0.83 | 0.75 |
| 73 | 11.94 | O 53% | 0.26 | 0.66 | 0.06 | 0.33 |
| 74 | 12.17 | V 48% | 0.53 | 1.43 | 0.71 | 0.89 |
| 75 | 12.44 | O 58% | 0.37 | 0.55 | 0.50 | 0.47 |
| 76 | 12.52 | O 62% | 1.11 | 1.01 | 0.62 | 0.91 |
| 77 | 12.75 | O 70% | 1.22 | 0.08 | −0.04 | 0.42 |
| 78 | 12.99 | O 64% | 2.73 | 0.45 | 0.50 | 1.23 |
| 79 | 13.06 | O 65% | 2.34 | 0.59 | 0.28 | 1.07 |
| 80 | 13.27 | O 67% | 2.20 | 0.59 | 0.61 | 1.13 |
| 81 | 13.57 | O 59% | 2.58 | 0.43 | 0.57 | 1.19 |
| 82 | 13.78 | O 55% | 1.34 | 0.44 | −0.19 | 0.53 |
| 83 | 13.90 | O 59% | 1.85 | 0.24 | 0.49 | 0.86 |
| 84 | 14.00 | O 64% | 0.73 | 0.30 | 0.11 | 0.38 |
| 85 | 14.38 | O 76% | 0.46 | 0.47 | 0.34 | 0.42 |
| 86 | 14.64 | O 73% | 0.06 | 0.19 | 0.21 | 0.15 |
| 87 | 15.38 | O 86% | 0.76 | 0.05 | −0.14 | 0.23 |
| 88 | 16.00 | O 72% | −0.08 | 0.12 | −0.08 | −0.01 |
| 89 | 16.14 | O 71% | −0.45 | 0.25 | −0.25 | −0.15 |
| 90 | 16.25 | O 79% | 1.22 | 0.11 | 0.23 | 0.52 |
| 91 | 16.46 | O 78% | 0.44 | 0.20 | 0.24 | 0.29 |
| 92 | 16.95 | O 74% | 0.93 | 0.22 | 0.46 | 0.54 |
| 93 | 17.19 | S 97% | 0.01 | 0.11 | 0.43 | 0.18 |
| 94 | 17.77 | S 96% | 0.10 | 0.12 | 0.62 | 0.28 |
| 95 | 17.93 | S 92% | 0.21 | 0.18 | 0.29 | 0.23 |
| 96 | 18.13 | O 66% | 0.41 | 0.42 | 0.21 | 0.35 |
| 97 | 18.36 | O 75% | −0.30 | 0.44 | −0.05 | 0.03 |
| 98 | 18.60 | O 53% | 0.28 | 0.09 | 0.02 | 0.13 |
| 99 | 18.72 | O 41% | 0.55 | 0.24 | 0.24 | 0.34 |
| 100 | 18.79 | O 66% | 0.58 | −0.25 | −0.04 | 0.10 |
| 101 | 18.84 | O 48% | 0.52 | −0.05 | −0.01 | 0.15 |
| 102 | 19.31 | O 65% | −0.05 | 0.49 | 0.22 | 0.22 |
| 103 | 19.61 | O 82% | 0.46 | 0.45 | 0.36 | 0.42 |
| 104 | 19.86 | O 54% | 0.00 | −0.03 | −0.13 | −0.05 |
| 105 | 20.11 | O 65% | 0.31 | 0.41 | 0.09 | 0.27 |
| 106 | 20.23 | O 66% | 0.20 | 0.32 | −0.08 | 0.15 |
| 107 | 20.83 | O 59% | 0.39 | 0.26 | 0.13 | 0.26 |
| 108 | 20.96 | O 62% | 0.26 | 0.26 | 0.04 | 0.19 |
| 109 | 21.12 | B 55% | −0.27 | −0.22 | −0.22 | −0.24 |
| 110 | 21.38 | B 57% | 0.04 | 0.20 | −0.05 | 0.06 |
| 111 | 21.69 | B 54% | 0.13 | 0.03 | −0.03 | 0.05 |
| 112 | 21.80 | B 58% | 0.05 | −0.02 | −0.09 | −0.02 |
| 113 | 22.04 | O 52% | −0.16 | 0.24 | 0.10 | 0.06 |
| 114 | 22.23 | O 70% | 0.29 | 0.19 | 0.10 | 0.19 |
| 115 | 22.44 | B 58% | −0.50 | 0.11 | −0.11 | −0.17 |
| 116 | 22.63 | O 66% | 0.04 | 0.10 | −0.05 | 0.03 |
| 117 | 24.89 | O 85% | 0.98 | 0.04 | −0.07 | 0.32 |
| 118 | 25.25 | O 81% | 0.95 | 0.10 | −0.01 | 0.35 |
| 119 | 25.65 | O 73% | 0.83 | 0.70 | 0.79 | 0.77 |
| 120 | 25.71 | O 74% | 1.07 | 0.71 | 0.85 | 0.88 |
| 121 | 26.58 | O 78% | 0.85 | 0.32 | 0.08 | 0.42 |
| 122 | 26.73 | O 81% | 0.81 | 0.27 | 0.01 | 0.36 |
| 123 | 27.09 | O 53% | 1.52 | −0.09 | −0.41 | 0.34 |
| 124 | 27.25 | O 66% | 1.08 | 0.05 | −0.27 | 0.28 |
| 125 | 27.77 | B 68% | 2.30 | 0.52 | 0.37 | 1.06 |
| 126 | 28.55 | B 54% | 1.75 | 0.60 | 0.46 | 0.94 |
| 127 | 29.50 | O 77% | 0.58 | 0.65 | −0.06 | 0.39 |
| 128 | 29.58 | O 77% | 0.31 | 0.38 | −0.66 | 0.01 |
| 129 | 31.10 | O 86% | 0.87 | 0.01 | −0.17 | 0.24 |
| 130 | 31.15 | O 88% | 0.76 | 0.00 | −0.20 | 0.18 |
| 131 | 33.56 | B 73% | 0.88 | 0.45 | 0.04 | 0.46 |
| 132 | 33.92 | B 73% | 0.98 | 0.51 | 0.20 | 0.56 |
| 133 | 36.26 | O 60% | 0.25 | 0.22 | −0.07 | 0.13 |
| 134 | 36.47 | O 59% | 0.43 | 0.28 | 0.06 | 0.26 |
| 135 | 37.13 | B 72% | 1.14 | 0.17 | 0.07 | 0.46 |
| 136 | 37.33 | B 73% | 1.12 | 0.14 | 0.05 | 0.44 |
| 137 | 39.05 | B 74% | 0.62 | 0.18 | −0.11 | 0.23 |
| 138 | 39.10 | B 71% | 0.72 | 0.07 | −0.02 | 0.26 |
| 139 | 39.36 | B 58% | 0.15 | −0.07 | −0.19 | −0.04 |
| 140 | 39.41 | B 58% | 0.28 | −0.12 | −0.07 | 0.03 |
| 141 | 40.51 | B 71% | 0.59 | 0.25 | −0.08 | 0.26 |
| 142 | 40.57 | B 71% | 0.59 | 0.18 | −0.04 | 0.24 |
| 143 | 41.31 | B 65% | 0.32 | 0.41 | −0.13 | 0.20 |
| 144 | 41.53 | B 66% | 0.36 | 0.32 | −0.09 | 0.20 |

Over the whole mesh, with the branches numbered by frequency at each wave vector:

| Branch | Range (THz) | Mean γ | Its standard deviation | Heat capacity at 300 K (k) | Mostly |
| --- | --- | --- | --- | --- | --- |
| 1 | 0.33 to 1.62 | −2.82 | 3.76 | 0.997 | S 51% |
| 2 | 0.51 to 1.88 | 0.21 | 1.28 | 0.995 | S 38% |
| 3 | 0.71 to 2.03 | 0.00 | 0.97 | 0.994 | S 46% |
| 4 | 0.97 to 2.17 | 0.27 | 1.41 | 0.993 | S 51% |
| 5 | 1.51 to 2.22 | 0.66 | 0.74 | 0.991 | S 62% |
| 6 | 1.83 to 2.37 | 0.83 | 0.74 | 0.990 | S 64% |
| 7 | 1.91 to 2.45 | 0.71 | 1.14 | 0.989 | S 60% |
| 8 | 2.02 to 2.66 | 1.05 | 0.68 | 0.988 | S 64% |
| 9 | 2.11 to 2.77 | 1.51 | 1.13 | 0.987 | S 58% |
| 10 | 2.17 to 3.06 | 1.35 | 0.67 | 0.985 | S 54% |
| 11 | 2.23 to 3.17 | 1.42 | 0.66 | 0.983 | S 48% |
| 12 | 2.56 to 3.31 | 1.35 | 1.07 | 0.982 | S 43% |
| 13 | 2.73 to 3.42 | 0.85 | 0.59 | 0.980 | S 40% |
| 14 | 2.84 to 3.56 | 0.64 | 0.55 | 0.978 | O 39% |
| 15 | 3.00 to 3.66 | 0.61 | 0.64 | 0.976 | O 46% |
| 16 | 3.15 to 3.76 | 0.64 | 0.62 | 0.974 | O 47% |
| 17 | 3.26 to 3.86 | 0.53 | 0.55 | 0.972 | O 53% |
| 18 | 3.50 to 4.02 | 0.27 | 0.55 | 0.970 | O 51% |
| 19 | 3.61 to 4.16 | 0.24 | 0.60 | 0.968 | O 52% |
| 20 | 3.75 to 4.27 | 0.11 | 0.54 | 0.966 | O 51% |
| 21 | 3.94 to 4.38 | 0.10 | 0.49 | 0.963 | O 50% |
| 22 | 4.09 to 4.57 | 0.10 | 0.50 | 0.960 | O 53% |
| 23 | 4.28 to 4.69 | −0.17 | 0.43 | 0.958 | O 54% |
| 24 | 4.45 to 4.87 | −0.13 | 0.47 | 0.955 | O 51% |
| 25 | 4.59 to 4.98 | −0.02 | 0.36 | 0.952 | O 49% |
| 26 | 4.68 to 5.22 | 0.18 | 0.35 | 0.949 | O 54% |
| 27 | 4.86 to 5.37 | 0.42 | 0.36 | 0.946 | O 57% |
| 28 | 5.05 to 5.49 | 0.37 | 0.32 | 0.942 | O 58% |
| 29 | 5.28 to 5.65 | 0.20 | 0.35 | 0.938 | O 62% |
| 30 | 5.40 to 5.83 | 0.31 | 0.42 | 0.935 | O 63% |
| 31 | 5.53 to 5.90 | 0.37 | 0.37 | 0.932 | O 61% |
| 32 | 5.71 to 6.05 | 0.56 | 0.38 | 0.929 | O 63% |
| 33 | 5.85 to 6.14 | 0.53 | 0.34 | 0.926 | O 61% |
| 34 | 6.02 to 6.29 | 0.41 | 0.31 | 0.922 | O 64% |
| 35 | 6.21 to 6.47 | 0.52 | 0.42 | 0.919 | O 65% |
| 36 | 6.35 to 6.54 | 0.51 | 0.32 | 0.916 | O 63% |
| 37 | 6.48 to 6.79 | 0.51 | 0.27 | 0.912 | O 61% |
| 38 | 6.62 to 6.95 | 0.48 | 0.24 | 0.908 | O 56% |
| 39 | 6.74 to 7.19 | 0.56 | 0.21 | 0.903 | O 52% |
| 40 | 6.80 to 7.29 | 0.39 | 0.20 | 0.900 | O 44% |
| 41 | 7.00 to 7.38 | 0.49 | 0.16 | 0.896 | S 44% |
| 42 | 7.13 to 7.47 | 0.45 | 0.18 | 0.893 | S 46% |
| 43 | 7.30 to 7.65 | 0.53 | 0.30 | 0.889 | S 42% |
| 44 | 7.38 to 7.78 | 0.50 | 0.22 | 0.886 | S 43% |
| 45 | 7.56 to 7.90 | 0.36 | 0.25 | 0.882 | S 43% |
| 46 | 7.62 to 7.98 | 0.35 | 0.27 | 0.880 | S 43% |
| 47 | 7.72 to 8.09 | 0.33 | 0.26 | 0.877 | O 43% |
| 48 | 7.79 to 8.20 | 0.38 | 0.18 | 0.874 | S 46% |
| 49 | 7.96 to 8.30 | 0.51 | 0.18 | 0.871 | S 53% |
| 50 | 8.05 to 8.42 | 0.52 | 0.19 | 0.869 | S 59% |
| 51 | 8.15 to 8.50 | 0.48 | 0.16 | 0.865 | S 52% |
| 52 | 8.28 to 8.65 | 0.52 | 0.20 | 0.862 | S 54% |
| 53 | 8.38 to 8.76 | 0.51 | 0.27 | 0.859 | S 43% |
| 54 | 8.55 to 8.90 | 0.75 | 0.25 | 0.853 | S 38% |
| 55 | 8.67 to 9.10 | 0.71 | 0.28 | 0.849 | O 37% |
| 56 | 8.89 to 9.27 | 0.95 | 0.23 | 0.841 | O 45% |
| 57 | 9.07 to 9.53 | 0.71 | 0.20 | 0.835 | O 51% |
| 58 | 9.33 to 9.64 | 0.49 | 0.29 | 0.829 | O 55% |
| 59 | 9.44 to 9.79 | 0.55 | 0.23 | 0.825 | O 53% |
| 60 | 9.56 to 9.89 | 0.71 | 0.28 | 0.820 | O 55% |
| 61 | 9.64 to 10.01 | 0.72 | 0.26 | 0.817 | O 54% |
| 62 | 9.69 to 10.09 | 0.69 | 0.21 | 0.813 | O 50% |
| 63 | 9.98 to 10.29 | 0.58 | 0.15 | 0.807 | O 46% |
| 64 | 10.13 to 10.43 | 0.65 | 0.20 | 0.802 | O 44% |
| 65 | 10.26 to 10.54 | 0.57 | 0.20 | 0.798 | O 48% |
| 66 | 10.46 to 10.67 | 0.52 | 0.21 | 0.793 | V 43% |
| 67 | 10.53 to 10.81 | 0.49 | 0.17 | 0.788 | V 43% |
| 68 | 10.68 to 11.02 | 0.36 | 0.16 | 0.781 | V 47% |
| 69 | 10.96 to 11.23 | 0.44 | 0.15 | 0.775 | V 45% |
| 70 | 11.12 to 11.41 | 0.52 | 0.18 | 0.768 | O 46% |
| 71 | 11.35 to 11.57 | 0.53 | 0.15 | 0.762 | O 52% |
| 72 | 11.53 to 11.84 | 0.71 | 0.29 | 0.752 | O 50% |
| 73 | 11.83 to 12.05 | 0.61 | 0.23 | 0.744 | O 53% |
| 74 | 11.91 to 12.18 | 0.61 | 0.31 | 0.740 | O 52% |
| 75 | 12.11 to 12.53 | 0.66 | 0.22 | 0.732 | O 52% |
| 76 | 12.20 to 12.69 | 0.59 | 0.26 | 0.726 | O 61% |
| 77 | 12.44 to 12.86 | 0.69 | 0.15 | 0.720 | O 65% |
| 78 | 12.65 to 13.10 | 0.89 | 0.23 | 0.710 | O 64% |
| 79 | 12.84 to 13.29 | 0.83 | 0.24 | 0.702 | O 69% |
| 80 | 12.89 to 13.42 | 0.71 | 0.23 | 0.697 | O 68% |
| 81 | 13.29 to 13.60 | 0.91 | 0.15 | 0.688 | O 64% |
| 82 | 13.45 to 13.79 | 0.69 | 0.15 | 0.683 | O 65% |
| 83 | 13.83 to 14.11 | 0.61 | 0.14 | 0.671 | O 68% |
| 84 | 14.00 to 14.35 | 0.62 | 0.08 | 0.662 | O 67% |
| 85 | 14.34 to 14.54 | 0.44 | 0.08 | 0.653 | O 73% |
| 86 | 14.44 to 14.64 | 0.34 | 0.14 | 0.649 | O 72% |
| 87 | 15.29 to 15.52 | 0.17 | 0.06 | 0.617 | O 85% |
| 88 | 15.43 to 16.03 | 0.14 | 0.17 | 0.603 | O 78% |
| 89 | 15.95 to 16.19 | 0.09 | 0.12 | 0.593 | O 78% |
| 90 | 16.09 to 16.36 | 0.16 | 0.11 | 0.586 | O 80% |
| 91 | 16.41 to 16.92 | 0.04 | 0.16 | 0.571 | O 67% |
| 92 | 16.77 to 16.99 | 0.16 | 0.30 | 0.563 | O 68% |
| 93 | 17.19 to 17.30 | 0.18 | 0.00 | 0.550 | S 97% |
| 94 | 17.72 to 17.77 | 0.29 | 0.00 | 0.532 | S 96% |
| 95 | 17.93 to 18.07 | 0.29 | 0.06 | 0.523 | S 71% |
| 96 | 18.03 to 18.18 | 0.34 | 0.05 | 0.519 | O 52% |
| 97 | 18.34 to 18.42 | 0.05 | 0.05 | 0.509 | O 73% |
| 98 | 18.36 to 18.67 | 0.27 | 0.06 | 0.503 | O 55% |
| 99 | 18.64 to 18.74 | 0.21 | 0.05 | 0.498 | S 62% |
| 100 | 18.76 to 18.89 | 0.04 | 0.05 | 0.494 | O 63% |
| 101 | 18.83 to 19.16 | 0.07 | 0.07 | 0.489 | O 64% |
| 102 | 19.17 to 19.31 | 0.16 | 0.04 | 0.479 | O 66% |
| 103 | 19.59 to 19.75 | 0.40 | 0.05 | 0.466 | O 79% |
| 104 | 19.80 to 19.94 | 0.20 | 0.09 | 0.459 | O 68% |
| 105 | 19.89 to 20.26 | 0.19 | 0.06 | 0.453 | O 66% |
| 106 | 19.98 to 20.40 | 0.22 | 0.04 | 0.448 | O 66% |
| 107 | 20.49 to 20.84 | 0.15 | 0.06 | 0.432 | O 56% |
| 108 | 20.72 to 21.06 | 0.17 | 0.06 | 0.425 | O 59% |
| 109 | 20.95 to 21.21 | −0.10 | 0.07 | 0.419 | B 51% |
| 110 | 21.18 to 21.51 | 0.11 | 0.03 | 0.410 | B 56% |
| 111 | 21.39 to 21.69 | 0.00 | 0.03 | 0.404 | B 55% |
| 112 | 21.48 to 21.96 | −0.01 | 0.04 | 0.399 | B 50% |
| 113 | 21.80 to 22.15 | 0.07 | 0.05 | 0.390 | O 54% |
| 114 | 21.87 to 22.23 | 0.15 | 0.04 | 0.387 | O 59% |
| 115 | 22.36 to 22.55 | 0.02 | 0.08 | 0.376 | O 48% |
| 116 | 22.52 to 22.93 | 0.01 | 0.09 | 0.368 | O 50% |
| 117 | 24.90 to 25.37 | 0.41 | 0.05 | 0.301 | O 83% |
| 118 | 25.21 to 25.63 | 0.41 | 0.08 | 0.293 | O 81% |
| 119 | 25.61 to 25.70 | 0.80 | 0.07 | 0.287 | O 74% |
| 120 | 25.72 to 25.90 | 0.78 | 0.03 | 0.283 | O 74% |
| 121 | 26.54 to 26.81 | 0.37 | 0.03 | 0.263 | O 79% |
| 122 | 26.74 to 26.96 | 0.38 | 0.01 | 0.259 | O 81% |
| 123 | 27.09 to 27.35 | 0.39 | 0.04 | 0.251 | O 62% |
| 124 | 27.21 to 27.42 | 0.30 | 0.04 | 0.248 | O 61% |
| 125 | 27.78 to 28.41 | 0.91 | 0.08 | 0.230 | B 63% |
| 126 | 28.24 to 28.69 | 0.92 | 0.02 | 0.222 | B 60% |
| 127 | 29.43 to 29.52 | 0.30 | 0.04 | 0.203 | O 76% |
| 128 | 29.57 to 29.67 | 0.13 | 0.07 | 0.200 | O 74% |
| 129 | 30.99 to 31.20 | 0.26 | 0.01 | 0.174 | O 87% |
| 130 | 31.07 to 31.23 | 0.19 | 0.01 | 0.173 | O 88% |
| 131 | 33.54 to 33.68 | 0.47 | 0.01 | 0.135 | B 74% |
| 132 | 33.84 to 33.94 | 0.55 | 0.02 | 0.131 | B 73% |
| 133 | 36.25 to 36.35 | 0.16 | 0.01 | 0.102 | O 59% |
| 134 | 36.42 to 36.67 | 0.25 | 0.01 | 0.100 | O 58% |
| 135 | 37.14 to 38.14 | 0.43 | 0.02 | 0.088 | B 70% |
| 136 | 37.37 to 38.36 | 0.43 | 0.03 | 0.086 | B 70% |
| 137 | 38.98 to 39.31 | 0.08 | 0.09 | 0.075 | B 64% |
| 138 | 39.07 to 39.46 | 0.10 | 0.10 | 0.074 | B 64% |
| 139 | 39.36 to 39.84 | 0.06 | 0.05 | 0.071 | B 66% |
| 140 | 39.42 to 40.32 | 0.11 | 0.08 | 0.070 | B 67% |
| 141 | 40.51 to 40.86 | 0.29 | 0.03 | 0.064 | B 69% |
| 142 | 40.57 to 41.03 | 0.28 | 0.04 | 0.063 | B 69% |
| 143 | 41.07 to 41.31 | 0.19 | 0.02 | 0.060 | B 67% |
| 144 | 41.17 to 41.60 | 0.19 | 0.01 | 0.058 | B 66% |

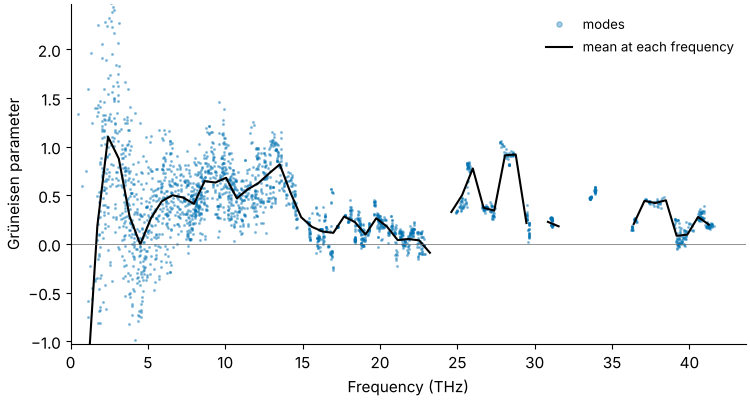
The volume Grüneisen parameters of 2,500 modes of S14 picked at random from the mesh, of which 32 lie outside the plot. A positive one softens as the crystal swells. Modes with a negative one hold 12.2% of the heat capacity at 300 K.

#### Expansion to first order

Warming at a fixed cell builds up a thermal pressure, positive in compression, whose slope with temperature is Σ c·γᵢ/V over the modes, where c is a mode's heat capacity. Letting the cell yield turns that into α = S·Σ c·γ/V. At 300 K, Cv = 1.9550 k per atom and V = 13.572 Å³ per atom, so Cv/V = 1.9888 MPa/K.

| Direction | γ, weighted by heat capacity | Thermal pressure's slope (MPa/K) | α (10⁻⁶/K) |
| --- | --- | --- | --- |
| xx | 0.414 | 0.823 | 4.77 |
| yy | 0.449 | 0.894 | 5.67 |
| zz | 0.453 | 0.901 | 18.62 |
| yz | 0.025 | 0.050 | 5.66 |
| xz | 0.075 | 0.150 | 14.58 |
| xy | 0.059 | 0.118 | 6.57 |

The first three add up to a volume coefficient of 29.1×10⁻⁶/K, and the shears are engineering strains. The tensor's principal values are 0.8, 5.6, 22.7×10⁻⁶/K. Zero-point motion alone swells the static cell by 0.80% in volume. The heat capacity at constant pressure adds T·V·α·C·α, which is 0.0086 k per atom at 300 K.

| T (K) | γ = αBV/Cv | α along a (10⁻⁶/K) | along b | along c | α volume | Volume over the static one (%) | Cp (J/(K mol of atoms)) |
| --- | --- | --- | --- | --- | --- | --- | --- |
| 30 | 0.745 | −0.67 | 0.21 | 2.25 | 3.11 | 0.801 | 1.091 |
| 40 | 0.733 | −0.67 | 0.40 | 3.68 | 5.17 | 0.805 | 1.845 |
| 50 | 0.700 | −0.56 | 0.55 | 4.97 | 7.05 | 0.811 | 2.635 |
| 75 | 0.633 | −0.01 | 0.91 | 7.69 | 11.25 | 0.834 | 4.646 |
| 100 | 0.596 | 0.74 | 1.33 | 9.84 | 14.96 | 0.867 | 6.569 |
| 125 | 0.571 | 1.49 | 1.77 | 11.51 | 18.13 | 0.909 | 8.317 |
| 150 | 0.550 | 2.17 | 2.18 | 12.80 | 20.74 | 0.957 | 9.881 |
| 200 | 0.515 | 3.27 | 2.89 | 14.57 | 24.61 | 1.071 | 12.521 |
| 250 | 0.488 | 4.09 | 3.44 | 15.64 | 27.23 | 1.201 | 14.630 |
| 300 | 0.467 | 4.73 | 3.89 | 16.30 | 29.06 | 1.342 | 16.326 |
| 350 | 0.451 | 5.23 | 4.26 | 16.71 | 30.39 | 1.491 | 17.698 |
| 400 | 0.438 | 5.63 | 4.57 | 16.96 | 31.38 | 1.646 | 18.815 |
| 450 | 0.428 | 5.96 | 4.82 | 17.13 | 32.13 | 1.805 | 19.729 |
| 500 | 0.421 | 6.22 | 5.02 | 17.23 | 32.71 | 1.967 | 20.481 |
| 600 | 0.409 | 6.61 | 5.34 | 17.35 | 33.54 | 2.298 | 21.626 |
| 700 | 0.401 | 6.88 | 5.56 | 17.40 | 34.08 | 2.637 | 22.435 |
| 800 | 0.396 | 7.07 | 5.72 | 17.42 | 34.45 | 2.979 | 23.026 |
| 900 | 0.392 | 7.21 | 5.84 | 17.43 | 34.72 | 3.325 | 23.470 |
| 1000 | 0.389 | 7.32 | 5.93 | 17.44 | 34.92 | 3.673 | 23.813 |

Under 30 K the mesh is too coarse for the few modes that count.

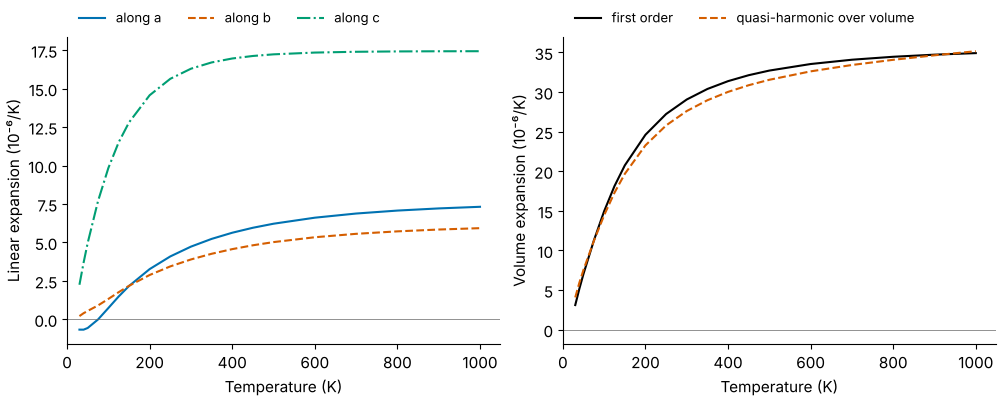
The coefficients of thermal expansion of S14, along the conventional cell's axes to first order (left) and of its volume (right). The quasi-harmonic curve ends where its least free energy leaves the volumes in the fit, or at 1,000 K.

#### The quasi-harmonic approximation over volume

At each of these volumes the cell's shape and the atoms were relaxed in the static potential, and the phonons were calculated again. Energies are in meV per atom, the static one being measured from the static minimum.

| Change (%) | Volume (Å³/atom) | Static energy | Static pressure (GPa) | Lowest mode (THz) | Mean (THz) | Phonons' free energy at 0 K | 300 K | 600 K | 900 K | In the fit |
| --- | --- | --- | --- | --- | --- | --- | --- | --- | --- | --- |
| −3.5 | 13.097 | 1.64 | 1.120 | 0.30 | 15.063 | 93.44 | 69.88 | −3.26 | −110.32 | yes |
| −2.0 | 13.300 | 0.53 | 0.630 | 0.32 | 15.006 | 93.09 | 69.35 | −4.14 | −111.58 | yes |
| −1.0 | 13.436 | 0.13 | 0.311 | 0.32 | 14.969 | 92.86 | 68.96 | −4.81 | −112.55 | yes |
| 0.0 | 13.572 | 0.00 | 0.002 | 0.33 | 14.934 | 92.64 | 68.58 | −5.46 | −113.49 | yes |
| 1.0 | 13.707 | 0.14 | −0.336 | 0.33 | 14.899 | 92.42 | 68.23 | −6.05 | −114.34 | yes |
| 2.0 | 13.843 | 0.58 | −0.712 | 0.33 | 14.861 | 92.19 | 67.88 | −6.63 | −115.17 | yes |
| 3.5 | 14.047 | 1.85 | −1.279 | 0.32 | 14.802 | 91.83 | 67.30 | −7.58 | −116.53 | yes |
| 5.0 | 14.250 | 3.81 | −1.796 | 0.23 | 14.743 | 91.46 | 66.56 | −8.87 | −118.40 | yes |
| 7.0 | 14.522 | 7.34 | −2.347 | 0.70i | 14.674 | 91.03 | 66.20 | −9.10 | −118.41 | no |
| 9.5 | 14.861 | 12.93 | −2.928 | 0.27 | 14.610 | 90.63 | 65.56 | −10.41 | −120.55 | no |

Modes that are imaginary or under 0.1 THz are left out of the sums, and take their entropy with them. So the fit uses the longest run of volumes round the static one in which a real lowest mode keeps a third of its frequency, the share that is left out changes by under 0.05%, the cell relaxed, and the results lie on smooth curves.

The static energy is fitted by a third-order Birch–Murnaghan curve, which gives the calculated pressures within 0.04 GPa, and the phonons' free energy by a parabola, which misses it at 300 K by at most 0.064 meV per atom. Their sum F is least at the equilibrium volume. There B = V·∂²F/∂V², α = (∂s/∂V)/B with s the entropy, and Cp = Cv + T·V·B·α².

| T (K) | Volume (Å³/atom) | B (GPa) | α volume (10⁻⁶/K) | The same to first order | Cp (J/(K mol of atoms)) |
| --- | --- | --- | --- | --- | --- |
| 0 | 13.6769 | 34.9 | 0.0 | 0.0 | 0.000 |
| 50 | 13.6792 | 34.8 | 7.6 | 7.1 | 2.648 |
| 75 | 13.6824 | 34.7 | 11.2 | 11.2 | 4.667 |
| 100 | 13.6867 | 34.6 | 14.5 | 15.0 | 6.596 |
| 125 | 13.6922 | 34.6 | 17.3 | 18.1 | 8.347 |
| 150 | 13.6985 | 34.6 | 19.7 | 20.7 | 9.912 |
| 200 | 13.7135 | 34.6 | 23.3 | 24.6 | 12.551 |
| 250 | 13.7302 | 34.7 | 25.8 | 27.2 | 14.659 |
| 300 | 13.7487 | 34.7 | 27.6 | 29.1 | 16.353 |
| 350 | 13.7680 | 34.7 | 29.0 | 30.4 | 17.724 |
| 400 | 13.7885 | 34.8 | 30.0 | 31.4 | 18.840 |
| 450 | 13.8095 | 34.9 | 30.9 | 32.1 | 19.753 |
| 500 | 13.8312 | 34.9 | 31.5 | 32.7 | 20.506 |
| 600 | 13.8756 | 35.0 | 32.6 | 33.5 | 21.651 |
| 700 | 13.9214 | 35.1 | 33.4 | 34.1 | 22.464 |
| 800 | 13.9685 | 35.2 | 34.1 | 34.5 | 23.059 |
| 900 | 14.0166 | 35.3 | 34.6 | 34.7 | 23.510 |
| 1000 | 14.0656 | 35.3 | 35.2 | 34.9 | 23.863 |

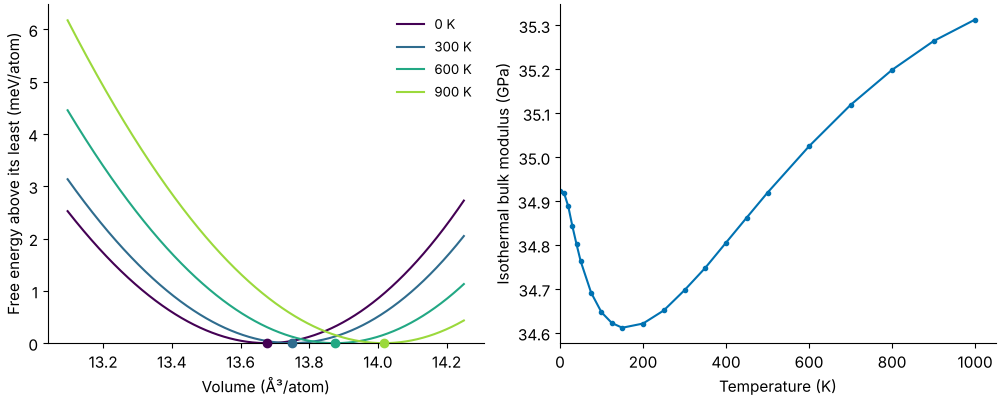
The fitted quasi-harmonic free energy of S14 against volume, each curve measured from its own lowest value, with a dot on each minimum that lies inside the range (left). The bulk modulus is the curvature at the minimum (right).

#### Error bars

The first-order calculation was repeated with a supercell of 1248 atoms, a mesh of 8×4×4 and strains of ±1.0%. Its lowest mode is 0.46 THz. At 300 K the two runs give the following.

| Run | α along a (10⁻⁶/K) | along b | along c | α volume | γ = αBV/Cv | Static B (GPa) | Cp (J/(K mol of atoms)) | Entropy (J/(K mol of atoms)) |
| --- | --- | --- | --- | --- | --- | --- | --- | --- |
| Main | 4.73 | 3.89 | 16.30 | 29.06 | 0.47 | 31.98 | 16.33 | 16.75 |
| Repeated | 4.29 | 3.47 | 19.25 | 31.10 | 0.51 | 32.61 | 16.34 | 16.75 |

The fit over volume was repeated without an outer volume.

| Fit | B (GPa) | α volume (10⁻⁶/K) |
| --- | --- | --- |
| All volumes | 34.70 | 27.60 |
| Without the smallest | 34.02 | 27.93 |
| Without the largest | 36.11 | 24.36 |

| Value | Source | Arithmetic | Change |
| --- | --- | --- | --- |
| Volume expansion, first order (10⁻⁶/K) | supercell, mesh and strain | 31.10 − 29.06 | 2.04 |
| Volume expansion, first order (10⁻⁶/K) | the two theories | 27.60 − 29.06 | −1.46 |
| Volume expansion, quasi-harmonic over volume (10⁻⁶/K) | the two theories | 29.06 − 27.60 | 1.46 |
| Volume expansion, quasi-harmonic over volume (10⁻⁶/K) | the fit's range | 24.36 − 27.60 | −3.24 |
| Grüneisen parameter, αBV/Cv | supercell, mesh and strain | 0.51 − 0.47 | 0.04 |
| Grüneisen parameter, αBV/Cv | the two theories | −1.46 × 0.0161, which is BV/Cv in 10⁶ K | −0.02 |
| Cp (J/(K mol of atoms)) | supercell, mesh and strain | 16.34 − 16.33 | 0.01 |
| Cp (J/(K mol of atoms)) | the expansion's bar | 2 × 2.51/29.06 × 0.07, which is Cp − Cv | 0.01 |
| Vibrational entropy (J/(K mol of atoms)) | supercell, mesh and strain | 16.75 − 16.75 | 0.00 |
| Static bulk modulus (GPa) | supercell, mesh and strain | 32.61 − 31.98 | 0.63 |
| Bulk modulus, quasi-harmonic over volume (GPa) | the fit's range | 36.11 − 34.70 | 1.41 |

A value's bar is the root of the sum of the squares of its changes, and at least one in the last place that is printed.

### The polymorph's values

| At 300 K | Value | Error bar | The bar covers |
| --- | --- | --- | --- |
| Volume expansion, first order (10⁻⁶/K) | 29.1 | ±2.5 | supercell, mesh and strain; the two theories |
| Volume expansion, quasi-harmonic over volume (10⁻⁶/K) | 27.6 | ±3.6 | the two theories; the fit's range |
| Grüneisen parameter, αBV/Cv | 0.47 | ±0.04 | supercell, mesh and strain; the two theories |
| Cp (J/(K mol of atoms)) | 16.33 | ±0.01 | supercell, mesh and strain; the expansion's bar |
| Vibrational entropy (J/(K mol of atoms)) | 16.75 | ±0.01 | supercell, mesh and strain |
| Static bulk modulus (GPa) | 32.0 | ±0.6 | supercell, mesh and strain |
| Bulk modulus, quasi-harmonic over volume (GPa) | 34.7 | ±1.4 | the fit's range |
| Cp (J/(g K)) | 0.691 | ±0.001 | supercell, mesh and strain; the expansion's bar |
| Debye temperature of the hot limit, from the mean square frequency (K) | 1141 | not calculated | nothing |

The linear expansion of S14 at 300 K, to first order and in 10⁻⁶/K, is:

| Run | Along a | Along b | Along c | Least principal value | Middle | Greatest |
| --- | --- | --- | --- | --- | --- | --- |
| Main | 4.7 | 3.9 | 16.3 | 0.8 | 5.6 | 22.7 |
| Repeated with other settings | 4.3 | 3.5 | 19.3 | 1.3 | 5.4 | 24.4 |

As a test, six supercells were drawn from the harmonic phonons' own distribution of displacements, with zero-point motion. This is the rms force that the harmonic constants miss in them, as a share of the whole, at the first of 100, 300 and 600 K where it passes 40%. The test's supercell is smaller than the phonons', and has harmonic constants of its own. A large share need not shift an element's mean frequency much.

| T (K) | All atoms of S14 | B | O | S | V |
| --- | --- | --- | --- | --- | --- |
| 600 | 50% | 28% | 35% | 86% | 43% |

No bar covers anharmonicity beyond the quasi-harmonic level or the functional's error. For these phonons DFT's structure of S14 was relaxed afresh in the learned potential, which changed it by 1.1% in volume and up to 0.51 Å in an atom's place. The phonons are those of the result, which can differ from the search's structure too. As relaxed in the potential, S14 has only the symmetry P1 within the tolerance used, so tensors' entries that DFT's P-1 forbids, and small differences between its equal sites, shouldn't be trusted. The potential has no spins, so magnetic order, its heat capacity and its coupling to the lattice are left out. In S14 50% of the rms force at 600 K isn't harmonic, so its values at that temperature and above are rough. No separate long-range electric term is added to the phonons, so the splitting of longitudinal from transverse optical modes is missing at Γ and rough near it. Values above room temperature assume that the phase survives.

The route over volume fits a parabola to the phonons' free energy and entropy. On the same volumes, other polynomials give:

| T (K) | Fit | Volume expansion (10⁻⁶/K) | Bulk modulus (GPa) |
| --- | --- | --- | --- |
| 900 | Parabola, as above | 34.6 | 35.3 |
| 900 | Cubic | 49.5 | 25.7 |
| 900 | Quartic | 55.6 | 20.0 |



The quasi-harmonic bulk modulus rises on warming here, which is suspect. The scan over volume keeps the shape of least static energy at each volume, and not that of least free energy. In another structure, where that was tested by freeing all six strains, it had left the expansion above 300 K too low. So the quasi-harmonic values are rough, most of all when hot.

## Inelastic neutron scattering of polymorph S14

The phonons here are calculated in the learned interatomic potential that was used for the structure search.

A neutron that creates a phonon loses that phonon's energy, so the scattering at each momentum transfer Q maps the spectrum. For one mode of angular frequency ω and eigenvector e, the strength is |Σ b·exp(−Q·U·Q/2)·(Q·e)/√m|²·(n + 1)·ħ/(2ω). Σ runs over the primitive cell's N atoms, b is the natural element's coherent scattering length in pymatgen's table, U the atom's mean square displacement, m its mass and n the mode's occupation. The dynamical matrix is taken at Q with the atoms' positions in its phases, so e already holds the phase factor through which the atoms interfere. S(Q, E) is the sum of the strengths in an energy bin, averaged over the directions of Q, and divided by N and by the bin's width. Modes under 0.1 THz are left out.

### Polymorph S14

The phonons are the learned potential's, from a supercell of 3216 atoms. In each of 40 shells of Q, 0.25 1/Å thick, 100 vectors were drawn at random. The table gives S(Q, E) in thousandths of fm² per meV and atom, averaged over ranges of Q in 1/Å. Empty rows are skipped. Below the optical modes the scattering comes from few of the vectors, and is the least sure. Warming fills the low modes, but its thermal factor also weakens every one-phonon line, so the warm spectrum can lie under the cold one at high energies.

| Energy (meV) | 20 K, Q 0 to 2 | 20 K, Q 2 to 4 | 20 K, Q 4 to 6 | 20 K, Q 6 to 8 | 20 K, Q 8 to 10 | 300 K, Q 2 to 10 |
| --- | --- | --- | --- | --- | --- | --- |
| 0.0 to 2.6 | 0.3 | 4.0 | 14.1 | 17.2 | 18.8 | 92.3 |
| 2.6 to 5.2 | 1.2 | 8.6 | 22.9 | 35.6 | 57.0 | 126.9 |
| 5.2 to 7.8 | 2.0 | 16.2 | 43.3 | 78.1 | 114.5 | 156.9 |
| 7.8 to 10.4 | 2.2 | 20.7 | 53.3 | 91.8 | 128.3 | 132.1 |
| 10.4 to 13.0 | 1.7 | 13.9 | 35.3 | 61.3 | 87.5 | 78.5 |
| 13.0 to 15.6 | 2.5 | 18.6 | 54.0 | 86.6 | 128.7 | 103.5 |
| 15.6 to 18.2 | 2.2 | 15.6 | 44.6 | 72.8 | 100.9 | 76.3 |
| 18.2 to 20.7 | 2.0 | 13.7 | 36.0 | 61.2 | 91.3 | 59.3 |
| 20.7 to 23.3 | 1.7 | 11.5 | 31.0 | 52.9 | 76.2 | 47.3 |
| 23.3 to 25.9 | 2.1 | 13.6 | 37.9 | 61.1 | 90.8 | 52.4 |
| 25.9 to 28.5 | 1.8 | 10.7 | 28.7 | 48.5 | 71.5 | 39.1 |
| 28.5 to 31.1 | 1.3 | 7.2 | 20.3 | 34.7 | 51.1 | 26.0 |
| 31.1 to 33.7 | 1.2 | 8.3 | 22.5 | 39.1 | 57.1 | 28.0 |
| 33.7 to 36.3 | 0.8 | 5.4 | 14.7 | 26.7 | 39.5 | 18.5 |
| 36.3 to 38.9 | 0.7 | 4.2 | 11.9 | 20.8 | 31.6 | 14.9 |
| 38.9 to 41.5 | 1.2 | 7.5 | 19.4 | 34.0 | 50.2 | 23.0 |
| 41.5 to 44.1 | 0.9 | 5.1 | 13.4 | 24.0 | 35.0 | 16.0 |
| 44.1 to 46.7 | 0.6 | 3.7 | 9.8 | 16.8 | 25.6 | 11.4 |
| 46.7 to 49.3 | 0.7 | 3.4 | 8.9 | 15.3 | 23.5 | 10.4 |
| 49.3 to 51.9 | 0.9 | 4.5 | 12.4 | 22.2 | 31.5 | 14.2 |
| 51.9 to 54.5 | 0.9 | 4.2 | 12.1 | 19.9 | 32.4 | 14.0 |
| 54.5 to 57.0 | 0.8 | 4.2 | 12.6 | 21.9 | 31.0 | 14.2 |
| 57.0 to 59.6 | 0.5 | 3.3 | 10.0 | 16.5 | 23.7 | 10.8 |
| 59.6 to 62.2 | 0.4 | 2.0 | 7.0 | 10.9 | 16.1 | 7.2 |
| 62.2 to 64.8 | 0.3 | 1.9 | 5.5 | 8.8 | 14.8 | 6.2 |
| 64.8 to 67.4 | 0.5 | 3.0 | 9.0 | 14.4 | 24.0 | 10.0 |
| 67.4 to 70.0 | 0.7 | 2.7 | 8.6 | 14.0 | 21.2 | 9.2 |
| 70.0 to 72.6 | 0.1 | 0.5 | 1.5 | 2.6 | 3.6 | 1.5 |
| 72.6 to 75.2 | 0.2 | 1.2 | 5.9 | 8.0 | 13.5 | 5.2 |
| 75.2 to 77.8 | 0.4 | 2.7 | 12.1 | 16.4 | 29.0 | 11.4 |
| 77.8 to 80.4 | 0.3 | 1.7 | 9.2 | 11.8 | 19.5 | 8.1 |
| 80.4 to 83.0 | 0.4 | 2.6 | 10.7 | 16.8 | 26.2 | 10.7 |
| 83.0 to 85.6 | 0.2 | 1.7 | 6.7 | 9.0 | 14.4 | 6.1 |
| 85.6 to 88.2 | 0.3 | 3.0 | 9.9 | 16.2 | 24.6 | 10.2 |
| 88.2 to 90.8 | 0.3 | 3.5 | 11.4 | 18.7 | 30.9 | 12.1 |
| 90.8 to 93.3 | 0.3 | 2.6 | 8.5 | 15.0 | 21.9 | 9.2 |
| 93.3 to 95.9 | 0.1 | 1.0 | 2.9 | 6.3 | 7.7 | 3.4 |
| 101.1 to 103.7 | 0.1 | 0.3 | 0.8 | 1.7 | 2.0 | 1.0 |
| 103.7 to 106.3 | 0.5 | 2.1 | 6.7 | 11.6 | 17.3 | 7.1 |
| 106.3 to 108.9 | 0.1 | 0.7 | 2.0 | 3.5 | 5.4 | 2.0 |
| 108.9 to 111.5 | 0.4 | 1.5 | 5.4 | 9.5 | 13.8 | 5.8 |
| 111.5 to 114.1 | 0.4 | 2.2 | 5.1 | 10.9 | 13.9 | 6.2 |
| 114.1 to 116.7 | 0.1 | 0.9 | 1.2 | 3.5 | 4.1 | 1.9 |
| 116.7 to 119.3 | 0.2 | 1.9 | 2.8 | 7.3 | 8.7 | 4.1 |
| 119.3 to 121.9 | 0.1 | 0.4 | 1.0 | 1.8 | 2.9 | 0.9 |
| 121.9 to 124.5 | 0.2 | 1.0 | 2.6 | 4.4 | 6.8 | 2.2 |
| 127.1 to 129.6 | 0.5 | 1.4 | 4.6 | 8.2 | 11.6 | 4.9 |
| 137.4 to 140.0 | 0.2 | 1.3 | 2.0 | 4.8 | 6.0 | 2.8 |
| 140.0 to 142.6 | 0.1 | 1.2 | 1.7 | 4.1 | 5.5 | 2.4 |
| 147.8 to 150.4 | 0.1 | 1.1 | 1.7 | 3.7 | 5.6 | 2.2 |
| 150.4 to 153.0 | 0.1 | 1.1 | 1.5 | 3.9 | 5.6 | 2.3 |
| 153.0 to 155.6 | 0.1 | 1.0 | 1.2 | 3.0 | 4.1 | 1.9 |
| 155.6 to 158.2 | 0.1 | 1.4 | 1.6 | 4.2 | 5.9 | 2.6 |
| 158.2 to 160.8 | 0.0 | 0.2 | 0.2 | 0.6 | 0.7 | 0.3 |
| 160.8 to 163.4 | 0.2 | 2.8 | 3.4 | 9.3 | 13.2 | 5.4 |
| 163.4 to 165.9 | 0.2 | 1.6 | 2.1 | 5.5 | 8.5 | 3.3 |
| 165.9 to 168.5 | 0.2 | 1.5 | 2.0 | 5.1 | 7.4 | 3.0 |
| 168.5 to 171.1 | 0.2 | 2.3 | 2.9 | 7.4 | 10.5 | 4.4 |
| 171.1 to 173.7 | 0.1 | 0.7 | 1.0 | 2.5 | 3.5 | 1.5 |

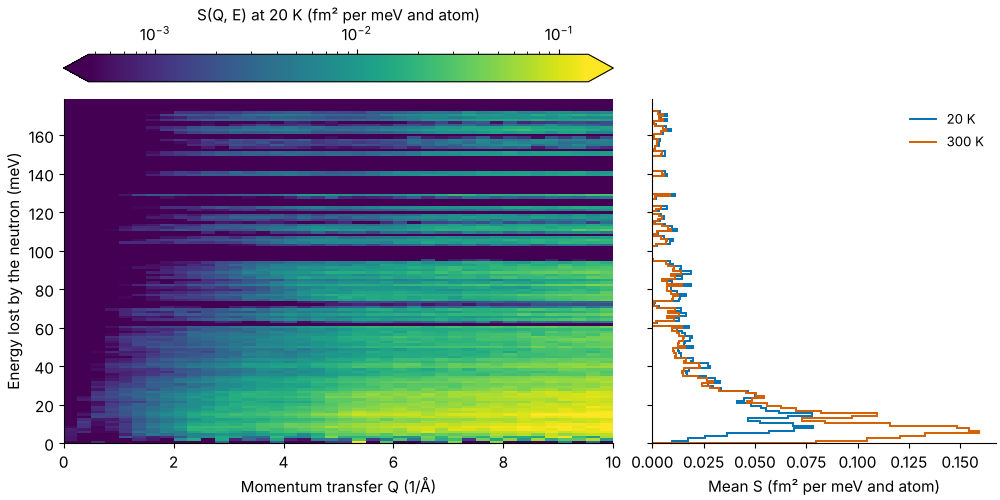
The coherent one-phonon scattering by a powder of S14 at 20 K (left, on a logarithmic scale), and its mean over Q from 2 to 10 1/Å at two temperatures (right). The speckle comes from sampling 100 vectors in each shell of Q.

These are the peaks of the mean spectrum at 20 K. A peak is a bin, 1.30 meV wide, that stands over three combined standard errors above the dip between it and any higher one. The search starts after the first bin that lies wholly above 0.1 THz, and at most the ten highest are listed.

| Energy (meV) | THz | S (fm² per meV and atom) | Standard error of S over ten batches of directions |
| --- | --- | --- | --- |
| 8.4 | 2.04 | 0.0784 | ±0.0013 |
| 14.9 | 3.61 | 0.0779 | ±0.0018 |
| 24.0 | 5.80 | 0.0515 | ±0.0010 |
| 31.8 | 7.68 | 0.0328 | ±0.0006 |
| 39.5 | 9.56 | 0.0283 | ±0.0006 |
| 49.9 | 12.07 | 0.0198 | ±0.0004 |
| 55.1 | 13.32 | 0.0191 | ±0.0006 |
| 60.3 | 14.58 | 0.0180 | ±0.0004 |
| 82.3 | 19.91 | 0.0190 | ±0.0004 |
| 88.8 | 21.47 | 0.0186 | ±0.0006 |

### Limits

As a test, six supercells were drawn from the harmonic phonons' own distribution of displacements, with zero-point motion. This is the rms force that the harmonic constants miss in them, as a share of the whole, at the first of 100, 300 and 600 K where it passes 40%. The test's supercell is smaller than the phonons', and has harmonic constants of its own. A large share need not shift an element's mean frequency much.

| T (K) | All atoms of S14 | B | O | S | V |
| --- | --- | --- | --- | --- | --- |
| 600 | 50% | 28% | 35% | 86% | 43% |

The bars cover the sampling alone. Incoherent scattering, absorption, scattering by several phonons and the modes' widths are left out, as is which Q and E an instrument can reach. For these phonons DFT's structure of S14 was relaxed afresh in the learned potential, which changed it by 1.1% in volume and up to 0.51 Å in an atom's place. The phonons are those of the result, which can differ from the search's structure too. As relaxed in the potential, S14 has only the symmetry P1 within the tolerance used, so tensors' entries that DFT's P-1 forbids, and small differences between its equal sites, shouldn't be trusted. In S14 50% of the rms force at 600 K isn't harmonic, so its values at that temperature and above are rough. No separate long-range electric term is added to the phonons, so the splitting of longitudinal from transverse optical modes is missing at Γ and rough near it. Neutrons are strongly absorbed by natural B, and that absorption is left out. The potential has no spins, and magnetic scattering is left out.

## Powder patterns and thermal motion of polymorph S14

DFT here is VASP in r²SCAN+rVV10.

The phonons here are calculated in the learned interatomic potential that was used for the structure search.

A powder pattern is how a laboratory would recognise the phase. The lines' places follow from the cell by Bragg's law, λ = 2d sin θ, and their strengths from the structure factor F = Σ f·exp(−2π² g·U·g)·exp(2πi g·r), summed over the atoms. Here g is the reciprocal vector of length 1/d, r an atom's place, U its tensor of mean square displacements, and f its scattering strength. For X-rays f starts at the atomic number and falls with sin θ/λ, and for neutrons it's a fixed length, which doesn't grow with the atomic number. Both come from standard tables for neutral, natural atoms. The wavelength is set to λ = 1.5406 Å (copper Kα₁) throughout.

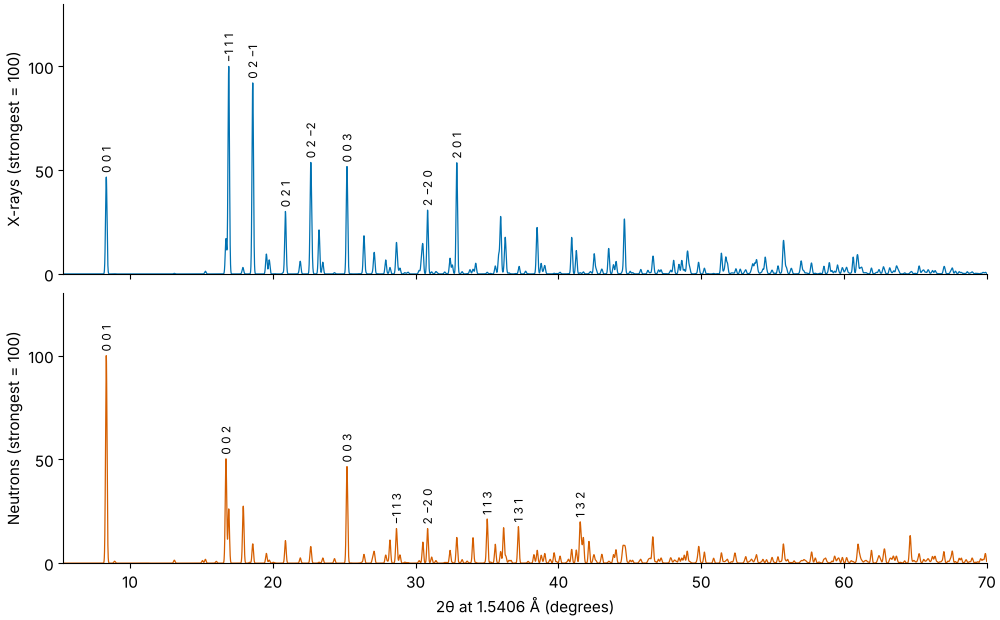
The calculated powder pattern of S14, for X-rays (top) and neutrons (bottom). Lines are given a full width of 0.12°, and some strong peaks are labelled, in the conventional cell of S14, by the reflection that adds the most at their top.

### Polymorph S14

DFT's static cell, in P-1, has a = 6.131, b = 10.329 and c = 10.743 Å, with α = 96.5°, β = 97.3° and γ = 104.9°. The thermal strain comes from the learned potential's phonons in twelve strained cells. To first order it is the elastic compliance times Σ E·γ/V, where E is a mode's energy with its zero-point part, γ its Grüneisen tensor and V the volume. At 300 K that gives 0.38%, 0.31% and 0.53% along a, b and c. The cell then has a = 6.153, b = 10.362 and c = 10.799 Å, with α = 96.4°, β = 97.1° and γ = 104.8°, which is 1.3% larger in volume. The fractional coordinates are left as DFT's.

#### Thermal motion

An atom of mass m has U = Σ E·e·e*/(m·ω²), averaged over the mesh's wave vectors and summed over the branches, where E is a mode's energy with its zero-point part and e the atom's part of its eigenvector. These come from the learned potential's harmonic phonons, on a mesh of 10×6×6. A finite mesh misses a little of the longest waves' motion. At 300 K the distinct sites have the following, in Å², with B = 8π²U for the mean.

| Element and Wyckoff letter | x | y | z | Least U | Middle | Greatest | Mean U | B |
| --- | --- | --- | --- | --- | --- | --- | --- | --- |
| B i | 0.6136 | 0.2609 | 0.3427 | 0.0044 | 0.0081 | 0.0112 | 0.0079 | 0.62 |
| B i | 0.8417 | 0.0437 | 0.7312 | 0.0052 | 0.0069 | 0.0101 | 0.0074 | 0.58 |
| B i | 0.9605 | 0.2853 | 0.6667 | 0.0046 | 0.0072 | 0.0099 | 0.0072 | 0.57 |
| B i | 0.6950 | 0.4951 | 0.2770 | 0.0044 | 0.0072 | 0.0112 | 0.0076 | 0.60 |
| O i | 0.9743 | 0.9590 | 0.6871 | 0.0048 | 0.0071 | 0.0172 | 0.0097 | 0.77 |
| O i | 0.0899 | 0.2655 | 0.5637 | 0.0042 | 0.0075 | 0.0145 | 0.0087 | 0.69 |
| O i | 0.7544 | 0.1794 | 0.3607 | 0.0043 | 0.0084 | 0.0116 | 0.0081 | 0.64 |
| O i | 0.7528 | 0.3254 | 0.6261 | 0.0040 | 0.0079 | 0.0141 | 0.0087 | 0.68 |
| O i | 0.5366 | 0.5561 | 0.3160 | 0.0039 | 0.0081 | 0.0229 | 0.0116 | 0.92 |
| O i | 0.6584 | 0.3576 | 0.2655 | 0.0068 | 0.0099 | 0.0214 | 0.0127 | 1.00 |
| O i | 0.4330 | 0.2471 | 0.4100 | 0.0040 | 0.0088 | 0.0166 | 0.0098 | 0.77 |
| O i | 0.8969 | 0.5732 | 0.2520 | 0.0046 | 0.0074 | 0.0111 | 0.0077 | 0.61 |
| O i | 0.3812 | 0.1244 | 0.6434 | 0.0066 | 0.0115 | 0.0614 | 0.0265 | 2.09 |
| O i | 0.1244 | 0.3664 | 0.3276 | 0.0069 | 0.0098 | 0.0229 | 0.0132 | 1.04 |
| O i | 0.6428 | 0.9847 | 0.7666 | 0.0052 | 0.0127 | 0.0163 | 0.0114 | 0.90 |
| O i | 0.9319 | 0.1810 | 0.7407 | 0.0061 | 0.0138 | 0.0202 | 0.0133 | 1.05 |
| S i | 0.1766 | 0.4041 | 0.0422 | 0.0098 | 0.0162 | 0.0376 | 0.0212 | 1.67 |
| S i | 0.2647 | 0.6034 | 0.0583 | 0.0091 | 0.0191 | 0.0266 | 0.0183 | 1.44 |
| S i | 0.3281 | 0.0983 | 0.9553 | 0.0098 | 0.0156 | 0.0227 | 0.0160 | 1.26 |
| S i | 0.2401 | 0.8992 | 0.9362 | 0.0092 | 0.0135 | 0.0236 | 0.0154 | 1.22 |
| V i | 0.1933 | 0.5157 | 0.2538 | 0.0044 | 0.0065 | 0.0088 | 0.0065 | 0.52 |
| V i | 0.4102 | 0.2687 | 0.5826 | 0.0037 | 0.0061 | 0.0083 | 0.0061 | 0.48 |
| V i | 0.3369 | 0.9948 | 0.7478 | 0.0050 | 0.0062 | 0.0099 | 0.0070 | 0.56 |
| V i | 0.0989 | 0.2210 | 0.3936 | 0.0040 | 0.0058 | 0.0073 | 0.0057 | 0.45 |

| T (K) | Mean U of B | Mean U of O | Mean U of S | Mean U of V |
| --- | --- | --- | --- | --- |
| 0 | 0.0029 | 0.0036 | 0.0036 | 0.0016 |
| 100 | 0.0039 | 0.0053 | 0.0068 | 0.0026 |
| 200 | 0.0056 | 0.0084 | 0.0121 | 0.0044 |
| 300 | 0.0075 | 0.0118 | 0.0177 | 0.0063 |
| 400 | 0.0095 | 0.0153 | 0.0234 | 0.0083 |
| 600 | 0.0137 | 0.0225 | 0.0348 | 0.0123 |
| 900 | 0.0200 | 0.0334 | 0.0521 | 0.0183 |

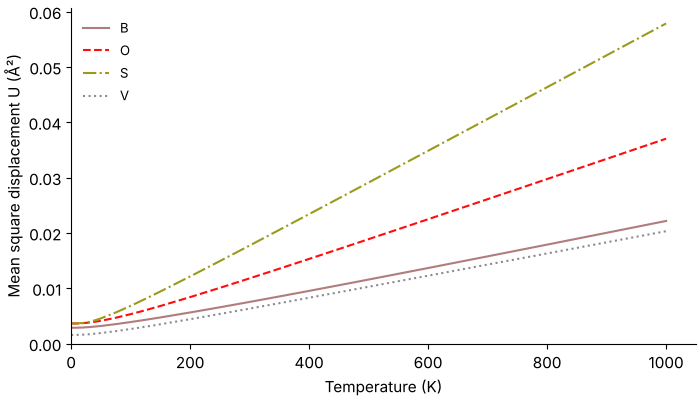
The harmonic mean square displacement along one direction in S14, averaged over directions and over each element's atoms. What remains at 0 K is zero-point motion.

#### The strongest X-ray line, worked through

For −1 1 1, d = 5.2378 Å, so 2θ = 16.91° and sin θ/λ = 0.0955 per Å. Each element's sum is over its atoms in the calculated cell of 48, and holds their phases and thermal factors.

| Element | f (electrons) | Sum, real part | Imaginary part |
| --- | --- | --- | --- |
| B | 4.13 | 7.560 | 0.000 |
| O | 7.31 | 3.287 | 0.000 |
| S | 14.32 | −3.743 | 0.000 |
| V | 20.64 | −7.262 | 0.000 |

Adding f times each sum gives |F| = 148.3 electrons. The line's strength is |F|² times the number of equivalent reflections, 2, times the Lorentz and polarisation factor (1 + cos²2θ)/(sin²θ·cos θ) = 89.5. Neutrons have the same form without the factor 1 + cos²2θ.

#### Lines

From 2θ = 3.1° to 70°, 202 distinct reflections reach 1% of the strongest for X-rays or for neutrons. These are the 150 strongest. Reflections that overlap are listed apart.

| h k l | d (Å) | 2θ (°) | Equivalents | X-ray F (electrons) | X-ray strength (strongest = 100) | Neutron F (fm) | Neutron strength (strongest = 100) |
| --- | --- | --- | --- | --- | --- | --- | --- |
| 0 0 1 | 10.5964 | 8.34 | 2 | 49.5 | 46.7 | 49.8 | 100.0 |
| 1 −1 0 | 5.7946 | 15.28 | 2 | 15.3 | 1.3 | 12.4 | 1.9 |
| 0 0 2 | 5.2982 | 16.72 | 2 | 60.4 | 17.0 | 70.3 | 50.2 |
| −1 1 1 | 5.2378 | 16.91 | 2 | 148.3 | 100.0 | 51.3 | 26.1 |
| 0 2 0 | 4.9526 | 17.90 | 2 | 24.2 | 2.4 | 4.2 | 0.2 |
| 1 −1 1 | 4.9431 | 17.93 | 2 | 14.9 | 0.9 | 55.5 | 27.3 |
| 0 2 −1 | 4.7678 | 18.60 | 2 | 156.8 | 92.0 | 33.6 | 9.3 |
| 1 1 0 | 4.5373 | 19.55 | 2 | 53.2 | 9.6 | 25.0 | 4.7 |
| 1 1 −1 | 4.4920 | 19.75 | 2 | 45.3 | 6.8 | 14.1 | 1.5 |
| 0 2 1 | 4.2501 | 20.88 | 2 | 101.1 | 30.1 | 40.6 | 10.8 |
| −1 1 2 | 4.0512 | 21.92 | 2 | 47.4 | 6.0 | 20.5 | 2.5 |
| 0 2 −2 | 3.9216 | 22.66 | 2 | 140.5 | 49.1 | 37.5 | 7.9 |
| 1 1 1 | 3.9102 | 22.72 | 2 | 64.4 | 10.3 | 5.9 | 0.2 |
| 1 1 −2 | 3.8249 | 23.24 | 2 | 94.9 | 21.2 | 9.2 | 0.5 |
| 1 −1 2 | 3.7828 | 23.50 | 2 | 49.6 | 5.7 | 21.8 | 2.5 |
| 1 0 2 | 3.6571 | 24.32 | 2 | 16.8 | 0.6 | 21.1 | 2.2 |
| 0 0 3 | 3.5321 | 25.19 | 2 | 161.3 | 51.8 | 100.8 | 46.5 |
| 0 2 2 | 3.3756 | 26.38 | 2 | 96.0 | 16.7 | 28.3 | 3.4 |
| −1 2 2 | 3.3749 | 26.39 | 2 | 30.8 | 1.7 | 14.3 | 0.9 |
| 0 3 0 | 3.3017 | 26.98 | 2 | 14.8 | 0.4 | 20.2 | 1.6 |
| 1 −3 0 | 3.2875 | 27.10 | 2 | 76.8 | 10.1 | 34.8 | 4.8 |
| 1 −3 1 | 3.1946 | 27.91 | 2 | 64.8 | 6.7 | 32.1 | 3.9 |
| 1 1 2 | 3.1616 | 28.20 | 2 | 44.5 | 3.1 | 54.9 | 11.1 |
| −1 1 3 | 3.1125 | 28.66 | 2 | 98.1 | 14.6 | 67.7 | 16.4 |
| 0 2 −3 | 3.1028 | 28.75 | 2 | 40.2 | 2.4 | 15.7 | 0.9 |
| 1 1 −3 | 3.0867 | 28.90 | 2 | 43.0 | 2.7 | 31.4 | 3.5 |
| 2 0 −1 | 2.9528 | 30.24 | 2 | 35.3 | 1.7 | 19.5 | 1.2 |
| 2 0 0 | 2.9368 | 30.41 | 2 | 72.9 | 7.1 | 3.2 | 0.0 |
| 1 −1 3 | 2.9279 | 30.51 | 2 | 99.5 | 13.1 | 56.4 | 10.1 |
| 2 −2 0 | 2.8973 | 30.84 | 2 | 154.1 | 30.8 | 73.1 | 16.7 |
| 1 −3 2 | 2.8717 | 31.12 | 2 | 28.3 | 1.0 | 30.9 | 2.9 |
| 2 0 −2 | 2.7603 | 32.41 | 2 | 80.5 | 7.5 | 46.5 | 6.1 |
| 2 −2 1 | 2.7471 | 32.57 | 2 | 60.5 | 4.2 | 11.6 | 0.4 |
| 2 0 1 | 2.7215 | 32.88 | 2 | 217.9 | 53.6 | 66.5 | 12.2 |
| 0 2 3 | 2.6921 | 33.25 | 2 | 31.6 | 1.1 | 25.1 | 1.7 |
| 0 0 4 | 2.6491 | 33.81 | 2 | 43.9 | 2.1 | 8.7 | 0.2 |
| 1 3 −1 | 2.6334 | 34.02 | 2 | 42.6 | 1.9 | 65.9 | 11.3 |
| −2 2 2 | 2.6189 | 34.21 | 2 | 66.8 | 4.6 | 10.5 | 0.3 |
| 1 1 3 | 2.5608 | 35.01 | 2 | 28.6 | 0.8 | 92.9 | 21.3 |
| 1 3 −2 | 2.5212 | 35.58 | 2 | 61.8 | 3.6 | 61.1 | 8.9 |
| 1 1 −4 | 2.5049 | 35.82 | 2 | 97.6 | 8.9 | 2.5 | 0.0 |
| 0 2 −4 | 2.4959 | 35.95 | 2 | 142.4 | 18.8 | 47.6 | 5.3 |
| 0 4 −1 | 2.4952 | 35.96 | 2 | 97.0 | 8.7 | 10.5 | 0.3 |
| 1 −3 3 | 2.4819 | 36.16 | 2 | 28.8 | 0.8 | 85.4 | 16.9 |
| 0 4 0 | 2.4763 | 36.25 | 2 | 63.4 | 3.7 | 8.2 | 0.2 |
| −1 1 4 | 2.4744 | 36.28 | 2 | 118.5 | 12.8 | 12.9 | 0.4 |
| 2 −2 2 | 2.4715 | 36.32 | 2 | 48.3 | 2.1 | 35.2 | 2.8 |
| 1 3 1 | 2.4153 | 37.20 | 2 | 13.6 | 0.2 | 88.8 | 17.4 |
| 2 0 2 | 2.4120 | 37.25 | 2 | 64.2 | 3.5 | 12.4 | 0.3 |
| 1 −1 4 | 2.3490 | 38.29 | 2 | 8.6 | 0.1 | 44.3 | 4.1 |
| −1 3 3 | 2.3375 | 38.48 | 2 | 104.7 | 8.8 | 22.3 | 1.0 |
| 0 4 1 | 2.3354 | 38.52 | 2 | 136.9 | 14.9 | 49.6 | 5.1 |
| −2 2 3 | 2.3196 | 38.79 | 2 | 80.3 | 5.1 | 36.1 | 2.7 |
| 1 3 −3 | 2.3049 | 39.05 | 2 | 69.3 | 3.7 | 46.7 | 4.4 |
| 1 0 4 | 2.2833 | 39.43 | 2 | 0.3 | 0.0 | 29.3 | 1.7 |
| 2 2 0 | 2.2686 | 39.70 | 2 | 21.4 | 0.3 | 50.5 | 5.0 |
| 2 2 −2 | 2.2460 | 40.12 | 2 | 32.3 | 0.8 | 41.8 | 3.4 |
| 2 −4 0 | 2.2148 | 40.70 | 2 | 13.8 | 0.1 | 31.6 | 1.9 |
| 0 2 4 | 2.2032 | 40.93 | 2 | 159.0 | 17.6 | 59.6 | 6.6 |
| 0 4 −3 | 2.1868 | 41.25 | 2 | 126.7 | 11.0 | 57.4 | 6.0 |
| 2 −4 1 | 2.1742 | 41.50 | 2 | 18.6 | 0.2 | 40.0 | 2.9 |
| 1 3 2 | 2.1732 | 41.52 | 2 | 22.8 | 0.4 | 93.9 | 15.9 |
| 2 −2 3 | 2.1682 | 41.62 | 2 | 13.7 | 0.1 | 66.8 | 8.0 |
| −2 4 1 | 2.1619 | 41.75 | 2 | 38.7 | 1.0 | 81.9 | 12.0 |
| 2 0 −4 | 2.1428 | 42.14 | 2 | 16.3 | 0.2 | 77.1 | 10.5 |
| 1 −3 4 | 2.1260 | 42.48 | 2 | 5.7 | 0.0 | 38.0 | 2.5 |
| 0 4 2 | 2.1251 | 42.51 | 2 | 122.0 | 9.5 | 27.2 | 1.3 |
| 2 2 −3 | 2.0993 | 43.05 | 2 | 50.3 | 1.6 | 43.0 | 3.1 |
| 1 1 −5 | 2.0779 | 43.52 | 2 | 141.6 | 12.2 | 21.6 | 0.8 |
| 0 2 −5 | 2.0629 | 43.85 | 2 | 85.5 | 4.4 | 46.5 | 3.6 |
| 1 −5 1 | 2.0559 | 44.01 | 2 | 21.7 | 0.3 | 35.5 | 2.1 |
| 1 −5 0 | 2.0549 | 44.03 | 2 | 69.4 | 2.8 | 36.0 | 2.1 |
| 2 −4 2 | 2.0539 | 44.05 | 2 | 55.0 | 1.8 | 27.9 | 1.3 |
| −1 1 5 | 2.0360 | 44.46 | 2 | 35.8 | 0.7 | 33.3 | 1.8 |
| −2 4 2 | 2.0332 | 44.53 | 2 | 30.7 | 0.5 | 64.5 | 6.6 |
| 3 −1 0 | 2.0291 | 44.62 | 2 | 214.0 | 26.3 | 61.0 | 5.9 |
| −2 2 4 | 2.0256 | 44.70 | 2 | 21.4 | 0.3 | 57.7 | 5.3 |
| −1 5 1 | 1.9809 | 45.77 | 2 | 56.0 | 1.7 | 29.3 | 1.3 |
| 1 −1 5 | 1.9476 | 46.59 | 2 | 87.8 | 4.0 | 80.6 | 9.6 |
| 3 −1 1 | 1.9456 | 46.65 | 2 | 104.3 | 5.6 | 52.3 | 4.0 |
| 3 −3 0 | 1.9315 | 47.01 | 2 | 55.0 | 1.5 | 35.4 | 1.8 |
| 1 3 3 | 1.9249 | 47.18 | 2 | 58.0 | 1.7 | 33.6 | 1.6 |
| 2 −2 4 | 1.8914 | 48.07 | 2 | 115.2 | 6.4 | 19.3 | 0.5 |
| 3 −3 1 | 1.8776 | 48.44 | 2 | 98.6 | 4.6 | 43.0 | 2.6 |
| −3 1 3 | 1.8704 | 48.64 | 2 | 117.0 | 6.5 | 41.4 | 2.4 |
| 2 0 −5 | 1.8641 | 48.82 | 2 | 61.7 | 1.8 | 48.3 | 3.2 |
| 1 −5 3 | 1.8583 | 48.98 | 2 | 59.0 | 1.6 | 12.2 | 0.2 |
| 3 1 −1 | 1.8567 | 49.02 | 2 | 112.2 | 5.8 | 54.1 | 4.0 |
| −1 5 2 | 1.8547 | 49.08 | 2 | 105.3 | 5.1 | 16.4 | 0.4 |
| 0 2 5 | 1.8511 | 49.18 | 2 | 78.4 | 2.8 | 17.1 | 0.4 |
| 3 1 −2 | 1.8297 | 49.80 | 2 | 78.7 | 2.8 | 14.6 | 0.3 |
| 2 0 4 | 1.8285 | 49.83 | 2 | 81.9 | 3.0 | 72.2 | 6.9 |
| 1 3 −5 | 1.8151 | 50.22 | 2 | 79.0 | 2.7 | 59.5 | 4.6 |
| 1 1 5 | 1.7936 | 50.87 | 2 | 23.6 | 0.2 | 42.4 | 2.3 |
| 3 −3 2 | 1.7759 | 51.41 | 2 | 154.9 | 10.0 | 62.9 | 5.0 |
| 0 0 6 | 1.7661 | 51.72 | 2 | 136.4 | 7.6 | 17.7 | 0.4 |
| 2 2 3 | 1.7623 | 51.84 | 2 | 107.3 | 4.7 | 29.2 | 1.1 |
| −3 3 3 | 1.7459 | 52.36 | 2 | 11.2 | 0.1 | 54.4 | 3.6 |
| 0 4 −5 | 1.7437 | 52.43 | 2 | 78.7 | 2.5 | 30.9 | 1.2 |
| −1 3 5 | 1.7344 | 52.73 | 2 | 76.1 | 2.3 | 5.8 | 0.0 |
| −1 1 6 | 1.7227 | 53.12 | 2 | 68.6 | 1.8 | 43.9 | 2.3 |
| 1 −5 4 | 1.7080 | 53.61 | 2 | 104.7 | 4.1 | 15.9 | 0.3 |
| −1 5 3 | 1.7041 | 53.75 | 2 | 113.3 | 4.8 | 26.7 | 0.8 |
| 1 3 4 | 1.7005 | 53.87 | 2 | 123.5 | 5.7 | 57.3 | 3.8 |
| −2 4 4 | 1.6875 | 54.32 | 2 | 76.9 | 2.2 | 36.8 | 1.6 |
| 1 5 −3 | 1.6830 | 54.48 | 2 | 145.2 | 7.7 | 9.1 | 0.1 |
| 2 4 0 | 1.6803 | 54.57 | 2 | 74.1 | 2.0 | 36.7 | 1.5 |
| 0 6 −1 | 1.6695 | 54.95 | 2 | 59.4 | 1.3 | 40.6 | 1.8 |
| 1 −1 6 | 1.6579 | 55.37 | 2 | 91.8 | 3.0 | 52.4 | 3.1 |
| 0 6 −2 | 1.6475 | 55.75 | 2 | 199.7 | 13.8 | 89.7 | 8.8 |
| 3 1 −4 | 1.6453 | 55.83 | 2 | 129.6 | 5.8 | 21.9 | 0.5 |
| 3 1 2 | 1.6417 | 55.97 | 2 | 89.7 | 2.8 | 18.7 | 0.4 |
| 2 −6 1 | 1.6393 | 56.06 | 2 | 21.7 | 0.2 | 39.6 | 1.7 |
| −3 3 4 | 1.6144 | 57.00 | 2 | 131.5 | 5.7 | 11.8 | 0.1 |
| 1 −3 6 | 1.5963 | 57.71 | 2 | 88.4 | 2.5 | 40.9 | 1.7 |
| 0 6 1 | 1.5954 | 57.74 | 2 | 92.2 | 2.7 | 54.7 | 3.1 |
| 1 5 −4 | 1.5889 | 58.00 | 2 | 25.3 | 0.2 | 44.5 | 2.0 |
| −3 1 5 | 1.5742 | 58.59 | 2 | 108.6 | 3.6 | 40.4 | 1.7 |
| 1 5 2 | 1.5714 | 58.71 | 2 | 5.5 | 0.0 | 47.4 | 2.3 |
| −3 5 2 | 1.5650 | 58.97 | 2 | 128.7 | 5.0 | 11.4 | 0.1 |
| 2 4 −4 | 1.5607 | 59.15 | 2 | 73.8 | 1.6 | 31.6 | 1.0 |
| −2 2 6 | 1.5563 | 59.34 | 2 | 63.3 | 1.2 | 54.5 | 3.0 |
| 0 4 −6 | 1.5514 | 59.54 | 2 | 118.1 | 4.2 | 38.0 | 1.4 |
| −2 6 2 | 1.5439 | 59.86 | 2 | 82.5 | 2.0 | 20.4 | 0.4 |
| 2 2 −6 | 1.5433 | 59.88 | 2 | 26.3 | 0.2 | 41.0 | 1.7 |
| −4 2 1 | 1.5364 | 60.18 | 2 | 102.2 | 3.0 | 52.0 | 2.6 |
| 2 −6 3 | 1.5257 | 60.65 | 2 | 151.9 | 6.6 | 16.6 | 0.3 |
| 2 4 2 | 1.5199 | 60.90 | 2 | 142.0 | 5.7 | 29.6 | 0.8 |
| −1 3 6 | 1.5182 | 60.98 | 2 | 146.0 | 6.0 | 86.3 | 7.1 |
| 3 −1 4 | 1.5162 | 61.07 | 2 | 34.9 | 0.3 | 54.1 | 2.8 |
| −4 2 2 | 1.5149 | 61.12 | 2 | 81.3 | 1.9 | 40.4 | 1.6 |
| 3 3 −3 | 1.4973 | 61.92 | 2 | 101.9 | 2.8 | 81.1 | 6.2 |
| 4 −2 1 | 1.4859 | 62.45 | 2 | 86.2 | 2.0 | 55.9 | 2.9 |
| 1 −7 1 | 1.4797 | 62.74 | 2 | 91.2 | 2.2 | 24.4 | 0.5 |
| −3 3 5 | 1.4791 | 62.77 | 2 | 59.4 | 0.9 | 47.9 | 2.1 |
| 3 −5 3 | 1.4777 | 62.84 | 2 | 66.3 | 1.2 | 75.0 | 5.2 |
| 1 −7 0 | 1.4702 | 63.19 | 2 | 100.5 | 2.6 | 31.4 | 0.9 |
| 1 5 3 | 1.4605 | 63.66 | 2 | 99.4 | 2.5 | 42.0 | 1.6 |
| 3 3 1 | 1.4589 | 63.74 | 2 | 79.2 | 1.6 | 26.6 | 0.6 |
| 2 0 −7 | 1.4416 | 64.60 | 2 | 18.5 | 0.1 | 62.6 | 3.5 |
| 1 −1 7 | 1.4406 | 64.65 | 2 | 43.9 | 0.5 | 102.5 | 9.2 |
| 1 3 −7 | 1.4285 | 65.26 | 2 | 121.0 | 3.6 | 63.6 | 3.5 |
| 1 −5 6 | 1.4105 | 66.20 | 2 | 72.5 | 1.2 | 47.0 | 1.9 |
| −1 5 5 | 1.4070 | 66.39 | 2 | 78.0 | 1.4 | 52.1 | 2.3 |
| −4 2 4 | 1.3957 | 66.99 | 2 | 94.2 | 2.0 | 77.8 | 5.1 |
| 3 1 4 | 1.3947 | 67.05 | 2 | 87.1 | 1.7 | 12.2 | 0.1 |
| 3 −5 4 | 1.3850 | 67.59 | 2 | 110.0 | 2.7 | 81.0 | 5.4 |
| −1 7 2 | 1.3763 | 68.07 | 2 | 69.0 | 1.1 | 50.5 | 2.1 |
| −1 6 4 | 1.3737 | 68.21 | 2 | 34.2 | 0.3 | 49.5 | 2.0 |
| −1 3 7 | 1.3447 | 69.90 | 2 | 20.4 | 0.1 | 63.3 | 3.2 |

### Limits

As a test, six supercells were drawn from the harmonic phonons' own distribution of displacements, with zero-point motion. This is the rms force that the harmonic constants miss in them, as a share of the whole, at the first of 100, 300 and 600 K where it passes 40%. The test's supercell is smaller than the phonons', and has harmonic constants of its own. A large share need not shift an element's mean frequency much.

| T (K) | All atoms of S14 | B | O | S | V |
| --- | --- | --- | --- | --- | --- |
| 600 | 50% | 28% | 35% | 86% | 43% |

Texture, absorption, anomalous scattering and diffuse scattering are left out. The peaks' angles have no error bar, since the learned potential's relaxed structure is too far from DFT's for their lines to be compared. The neutron pattern is the nuclei's alone, with no magnetic lines. Neutrons are strongly absorbed by natural B, and that absorption is left out. For these phonons DFT's structure of S14 was relaxed afresh in the learned potential, which changed it by 1.1% in volume and up to 0.51 Å in an atom's place. Only the thermal motion and expansion come from the result, which can differ from the search's structure too. As relaxed in the potential, S14 has only the symmetry P1 within the tolerance used, so tensors' entries that DFT's P-1 forbids, and small differences between its equal sites, shouldn't be trusted. In S14 50% of the rms force at 600 K isn't harmonic, so its values at that temperature and above are rough. No separate long-range electric term is added to the phonons, so the splitting of longitudinal from transverse optical modes is missing at Γ and rough near it.

## Local structure and the atoms' vibrations of polymorph S14

The phonons here are calculated in the learned interatomic potential that was used for the structure search.

Total scattering and X-ray absorption fine structure see distances between atoms, blurred by vibration. Neighbours tend to move together, so the blur is less than their separate motions would give. For two atoms joined by the unit vector d, the mean square relative displacement is σ² = d·U₁·d + d·U₂·d − 2⟨(d·u₁)(d·u₂)⟩, where U is an atom's own mean square displacement and the last term is summed over all the phonons with their phases.

### Polymorph S14

The phonons are the learned potential's, from a supercell of 3216 atoms and a mesh of 10×6×6 wave vectors. Distances are those of its static structure, with no thermal expansion.

#### Near contacts

Each row is a set of contacts that symmetry makes equal, in the first shell of its two elements. Two elements are listed if their shortest distance is within 1.25 times the larger of their nearest-neighbour distances. A shell ends at the widest gap in their distances that begins within 1.35 times the shortest. σ² is in Å². The last column is the share of the two atoms' separate motion at 300 K that their moving together removes.

| Pair | Length (Å) | In the primitive cell | σ² at 20 K | σ² at 100 K | σ² at 200 K | σ² at 300 K | σ² at 450 K | σ² at 600 K | Correlation |
| --- | --- | --- | --- | --- | --- | --- | --- | --- | --- |
| B–O | 1.346 | 1 | 0.0021 | 0.0021 | 0.0021 | 0.0021 | 0.0022 | 0.0024 | 83% |
| B–O | 1.349 | 1 | 0.0021 | 0.0021 | 0.0021 | 0.0022 | 0.0023 | 0.0024 | 83% |
| B–O | 1.361 | 1 | 0.0021 | 0.0021 | 0.0021 | 0.0021 | 0.0022 | 0.0024 | 77% |
| B–O | 1.362 | 1 | 0.0021 | 0.0021 | 0.0021 | 0.0021 | 0.0022 | 0.0024 | 77% |
| B–O | 1.363 | 1 | 0.0021 | 0.0021 | 0.0021 | 0.0022 | 0.0023 | 0.0025 | 84% |
| B–O | 1.364 | 1 | 0.0021 | 0.0021 | 0.0021 | 0.0021 | 0.0022 | 0.0024 | 85% |
| B–O | 1.365 | 1 | 0.0021 | 0.0021 | 0.0021 | 0.0022 | 0.0023 | 0.0025 | 84% |
| B–O | 1.366 | 1 | 0.0021 | 0.0021 | 0.0021 | 0.0021 | 0.0022 | 0.0024 | 85% |
| B–O | 1.367 | 1 | 0.0022 | 0.0022 | 0.0022 | 0.0022 | 0.0023 | 0.0025 | 82% |
| B–O | 1.368 | 1 | 0.0022 | 0.0022 | 0.0022 | 0.0022 | 0.0023 | 0.0025 | 82% |
| B–O | 1.368 | 1 | 0.0021 | 0.0021 | 0.0021 | 0.0022 | 0.0023 | 0.0024 | 82% |
| B–O | 1.369 | 1 | 0.0021 | 0.0021 | 0.0021 | 0.0022 | 0.0023 | 0.0025 | 81% |
| B–O | 1.373 | 1 | 0.0022 | 0.0022 | 0.0022 | 0.0022 | 0.0024 | 0.0026 | 89% |
| B–O | 1.373 | 1 | 0.0022 | 0.0022 | 0.0022 | 0.0022 | 0.0023 | 0.0025 | 89% |
| B–O | 1.380 | 1 | 0.0022 | 0.0022 | 0.0022 | 0.0022 | 0.0024 | 0.0026 | 79% |
| B–O | 1.382 | 1 | 0.0022 | 0.0022 | 0.0022 | 0.0023 | 0.0024 | 0.0026 | 80% |
| B–O | 1.404 | 1 | 0.0024 | 0.0024 | 0.0024 | 0.0025 | 0.0027 | 0.0030 | 85% |
| B–O | 1.405 | 1 | 0.0024 | 0.0024 | 0.0025 | 0.0025 | 0.0027 | 0.0030 | 84% |
| B–O | 1.416 | 1 | 0.0025 | 0.0025 | 0.0025 | 0.0026 | 0.0027 | 0.0030 | 76% |
| B–O | 1.418 | 1 | 0.0025 | 0.0025 | 0.0025 | 0.0026 | 0.0028 | 0.0031 | 75% |
| B–O | 1.465 | 1 | 0.0029 | 0.0029 | 0.0029 | 0.0030 | 0.0034 | 0.0038 | 76% |
| B–O | 1.465 | 1 | 0.0029 | 0.0029 | 0.0029 | 0.0030 | 0.0034 | 0.0038 | 76% |
| B–O | 1.476 | 1 | 0.0030 | 0.0030 | 0.0031 | 0.0032 | 0.0036 | 0.0041 | 71% |
| B–O | 1.480 | 1 | 0.0031 | 0.0031 | 0.0031 | 0.0033 | 0.0037 | 0.0042 | 70% |
| B–O | 1.589 | 1 | 0.0043 | 0.0044 | 0.0047 | 0.0053 | 0.0066 | 0.0081 | 65% |
| B–O | 1.591 | 1 | 0.0044 | 0.0044 | 0.0048 | 0.0054 | 0.0067 | 0.0082 | 64% |
| V–O | 1.617 | 1 | 0.0014 | 0.0014 | 0.0014 | 0.0015 | 0.0016 | 0.0018 | 88% |
| V–O | 1.618 | 1 | 0.0014 | 0.0014 | 0.0015 | 0.0015 | 0.0016 | 0.0018 | 89% |
| V–O | 1.649 | 1 | 0.0016 | 0.0016 | 0.0016 | 0.0017 | 0.0019 | 0.0022 | 88% |
| V–O | 1.650 | 1 | 0.0016 | 0.0016 | 0.0017 | 0.0017 | 0.0019 | 0.0022 | 87% |
| V–O | 1.876 | 1 | 0.0022 | 0.0022 | 0.0023 | 0.0026 | 0.0032 | 0.0039 | 75% |
| V–O | 1.882 | 1 | 0.0022 | 0.0022 | 0.0024 | 0.0027 | 0.0034 | 0.0042 | 74% |
| V–O | 1.890 | 1 | 0.0022 | 0.0022 | 0.0023 | 0.0026 | 0.0032 | 0.0039 | 80% |
| V–O | 1.895 | 1 | 0.0022 | 0.0023 | 0.0024 | 0.0027 | 0.0033 | 0.0040 | 79% |
| V–O | 1.899 | 1 | 0.0027 | 0.0028 | 0.0031 | 0.0037 | 0.0048 | 0.0060 | 73% |
| V–O | 1.902 | 1 | 0.0027 | 0.0028 | 0.0031 | 0.0037 | 0.0049 | 0.0061 | 74% |
| V–O | 1.902 | 1 | 0.0022 | 0.0022 | 0.0024 | 0.0027 | 0.0033 | 0.0041 | 81% |
| V–O | 1.904 | 1 | 0.0022 | 0.0022 | 0.0024 | 0.0027 | 0.0033 | 0.0041 | 82% |
| V–O | 1.906 | 1 | 0.0022 | 0.0022 | 0.0024 | 0.0026 | 0.0032 | 0.0039 | 84% |
| V–O | 1.919 | 1 | 0.0023 | 0.0023 | 0.0025 | 0.0028 | 0.0034 | 0.0042 | 81% |
| V–O | 1.922 | 1 | 0.0023 | 0.0023 | 0.0025 | 0.0028 | 0.0034 | 0.0042 | 84% |
| V–O | 1.927 | 1 | 0.0025 | 0.0025 | 0.0027 | 0.0031 | 0.0038 | 0.0047 | 80% |
| V–O | 1.929 | 1 | 0.0023 | 0.0023 | 0.0025 | 0.0029 | 0.0036 | 0.0044 | 82% |
| V–O | 1.931 | 1 | 0.0026 | 0.0026 | 0.0028 | 0.0031 | 0.0039 | 0.0049 | 80% |
| V–O | 1.938 | 1 | 0.0025 | 0.0026 | 0.0030 | 0.0036 | 0.0047 | 0.0059 | 74% |
| V–O | 1.952 | 1 | 0.0026 | 0.0028 | 0.0034 | 0.0042 | 0.0057 | 0.0072 | 70% |
| V–O | 1.968 | 1 | 0.0024 | 0.0024 | 0.0026 | 0.0030 | 0.0038 | 0.0047 | 64% |
| V–O | 1.969 | 1 | 0.0024 | 0.0024 | 0.0027 | 0.0031 | 0.0038 | 0.0047 | 64% |
| V–O | 1.976 | 1 | 0.0025 | 0.0026 | 0.0028 | 0.0033 | 0.0041 | 0.0051 | 63% |
| V–O | 1.976 | 1 | 0.0026 | 0.0026 | 0.0029 | 0.0033 | 0.0043 | 0.0053 | 62% |
| V–O | 1.999 | 1 | 0.0027 | 0.0027 | 0.0029 | 0.0034 | 0.0043 | 0.0053 | 60% |
| V–O | 2.003 | 1 | 0.0027 | 0.0027 | 0.0030 | 0.0034 | 0.0043 | 0.0054 | 60% |
| V–O | 2.025 | 1 | 0.0026 | 0.0026 | 0.0029 | 0.0035 | 0.0045 | 0.0056 | 67% |
| V–O | 2.025 | 1 | 0.0032 | 0.0033 | 0.0038 | 0.0046 | 0.0061 | 0.0078 | 73% |
| V–O | 2.027 | 1 | 0.0031 | 0.0032 | 0.0037 | 0.0044 | 0.0059 | 0.0074 | 74% |
| V–O | 2.029 | 1 | 0.0026 | 0.0027 | 0.0030 | 0.0036 | 0.0046 | 0.0057 | 67% |
| V–O | 2.031 | 1 | 0.0026 | 0.0027 | 0.0030 | 0.0036 | 0.0046 | 0.0058 | 63% |
| V–O | 2.034 | 1 | 0.0026 | 0.0027 | 0.0031 | 0.0036 | 0.0047 | 0.0058 | 63% |
| V–O | 2.039 | 1 | 0.0028 | 0.0028 | 0.0032 | 0.0038 | 0.0049 | 0.0062 | 57% |
| V–O | 2.039 | 1 | 0.0028 | 0.0029 | 0.0033 | 0.0039 | 0.0051 | 0.0064 | 56% |
| V–O | 2.129 | 1 | 0.0034 | 0.0036 | 0.0045 | 0.0057 | 0.0077 | 0.0099 | 54% |
| V–O | 2.132 | 1 | 0.0034 | 0.0036 | 0.0044 | 0.0055 | 0.0074 | 0.0095 | 54% |
| S–S | 1.968 | 1 | 0.0017 | 0.0017 | 0.0018 | 0.0019 | 0.0023 | 0.0028 | 94% |
| S–S | 1.968 | 1 | 0.0017 | 0.0017 | 0.0018 | 0.0019 | 0.0023 | 0.0028 | 94% |
| S–S | 1.985 | 1 | 0.0018 | 0.0018 | 0.0019 | 0.0021 | 0.0026 | 0.0032 | 94% |
| S–S | 1.994 | 1 | 0.0019 | 0.0019 | 0.0020 | 0.0022 | 0.0027 | 0.0033 | 93% |
| S–S | 2.338 | 1 | 0.0047 | 0.0054 | 0.0078 | 0.0108 | 0.0155 | 0.0203 | 68% |
| V–S | 2.335 | 1 | 0.0024 | 0.0025 | 0.0030 | 0.0037 | 0.0050 | 0.0064 | 82% |
| V–S | 2.341 | 1 | 0.0024 | 0.0025 | 0.0030 | 0.0038 | 0.0051 | 0.0066 | 80% |
| V–S | 2.396 | 1 | 0.0026 | 0.0028 | 0.0035 | 0.0044 | 0.0061 | 0.0079 | 76% |
| V–S | 2.405 | 1 | 0.0027 | 0.0028 | 0.0035 | 0.0046 | 0.0063 | 0.0082 | 76% |
| V–S | 2.409 | 1 | 0.0027 | 0.0029 | 0.0036 | 0.0047 | 0.0065 | 0.0084 | 75% |
| V–S | 2.419 | 1 | 0.0027 | 0.0030 | 0.0038 | 0.0050 | 0.0069 | 0.0090 | 74% |
| V–S | 2.430 | 1 | 0.0028 | 0.0030 | 0.0038 | 0.0049 | 0.0068 | 0.0088 | 76% |
| V–S | 2.435 | 1 | 0.0028 | 0.0030 | 0.0038 | 0.0049 | 0.0068 | 0.0088 | 73% |

Where a shell is narrow, a measurement sees its thermal σ² and the static variance of its lengths added together. By kind, and split at any gap of over 0.2 Å, these are:

| Pair | Contacts in the primitive cell | Mean length (Å) | Static variance (Å²) | Thermal σ² at 20 K (Å²) | At 300 K | Range of lengths (Å) | Range of σ² at 300 K |
| --- | --- | --- | --- | --- | --- | --- | --- |
| B–O | 26 | 1.406 | 0.0043 | 0.0025 | 0.0026 | 1.346 to 1.591 | 0.0021 to 0.0054 |
| V–O from 1.62 Å | 4 | 1.634 | 0.0003 | 0.0015 | 0.0016 | 1.617 to 1.650 | 0.0015 to 0.0017 |
| V–O from 1.88 Å | 32 | 1.968 | 0.0046 | 0.0026 | 0.0034 | 1.876 to 2.132 | 0.0026 to 0.0057 |
| S–S from 1.97 Å | 4 | 1.979 | 0.0001 | 0.0018 | 0.0021 | 1.968 to 1.994 | 0.0019 to 0.0022 |
| S–S from 2.34 Å | 1 | 2.338 | 0.0000 | 0.0047 | 0.0108 | 2.338 to 2.338 | 0.0108 to 0.0108 |
| V–S | 8 | 2.396 | 0.0013 | 0.0026 | 0.0045 | 2.335 to 2.435 | 0.0037 to 0.0050 |

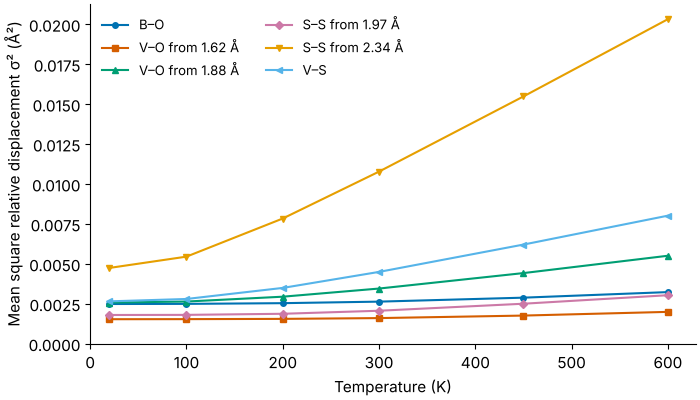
The mean σ² of each kind of near contact in S14. A stiff bond has a small value that rises slowly.

#### Pair distribution

Every pair within 13.5 Å adds a Gaussian of variance σ² at its distance. With ρᵢⱼ(r) the pairs of two elements per Å and per atom, each counted from both of its atoms, ρ the atoms per Å³ and w an element's weight, G(r) = Σ wᵢ·wⱼ·ρᵢⱼ(r)/(⟨w⟩²·r) − 4πr·ρ. Here ρ = 1/13.572. For X-rays w is taken as the atomic number, and for neutrons it is the natural element's scattering length in pymatgen's table. That length is negative for V, whose pairs with the other elements give negative peaks. At 300 K, in 1/Å²:

| r (Å) | X-rays | neutrons |
| --- | --- | --- |
| 1.20 | −1.11 | −1.09 |
| 1.30 | −0.66 | 1.84 |
| 1.40 | 0.07 | 6.38 |
| 1.50 | −1.04 | 0.52 |
| 1.60 | −0.33 | −0.98 |
| 1.70 | −1.14 | −1.46 |
| 1.80 | −1.06 | −1.71 |
| 1.90 | 2.67 | −2.03 |
| 2.00 | 2.99 | −1.87 |
| 2.10 | −0.62 | −2.03 |
| 2.20 | −1.60 | −1.78 |
| 2.30 | −0.24 | 0.55 |
| 2.40 | 1.46 | 3.44 |
| 2.50 | −0.50 | 1.06 |
| 2.60 | −1.55 | 0.00 |
| 2.70 | −1.55 | 0.73 |
| 2.80 | −1.44 | 0.56 |
| 2.90 | −0.81 | −0.25 |
| 3.00 | 0.69 | −0.26 |
| 3.10 | 0.21 | 0.04 |
| 3.20 | −0.17 | 0.31 |
| 3.30 | 0.35 | 0.82 |
| 3.40 | 0.42 | 0.69 |
| 3.50 | 0.71 | 0.04 |
| 3.60 | 0.18 | −0.48 |
| 3.70 | −0.29 | −0.88 |
| 3.80 | −0.34 | −0.35 |
| 3.90 | −0.41 | 0.19 |
| 4.00 | −0.53 | −0.54 |
| 4.10 | −0.20 | −1.33 |
| 4.20 | 0.46 | −1.26 |
| 4.30 | 0.11 | −0.86 |
| 4.40 | −0.46 | −0.47 |
| 4.50 | −0.62 | −0.05 |
| 4.60 | −0.82 | 0.56 |
| 4.70 | −0.92 | 1.08 |
| 4.80 | −0.42 | 1.01 |
| 4.90 | −0.05 | 0.58 |
| 5.00 | −0.05 | 0.33 |
| 5.10 | 0.86 | 0.57 |
| 5.20 | 1.70 | 0.84 |
| 5.30 | 1.41 | 0.50 |
| 5.40 | 0.77 | −0.17 |
| 5.50 | 0.25 | −0.60 |
| 5.60 | −0.10 | −0.83 |
| 5.70 | −0.17 | −0.92 |
| 5.80 | −0.53 | −0.88 |
| 5.90 | −0.97 | −0.43 |
| 6.00 | −0.63 | 0.54 |
| 6.10 | 0.73 | 1.72 |
| 6.20 | 0.62 | 1.23 |
| 6.30 | 0.11 | 0.16 |
| 6.40 | 0.40 | −0.27 |
| 6.50 | 0.56 | −0.28 |
| 6.60 | 0.87 | −0.09 |
| 6.70 | 1.12 | 0.22 |
| 6.80 | 0.82 | 0.46 |
| 6.90 | 0.48 | 0.20 |
| 7.00 | 0.37 | −0.06 |
| 7.10 | 0.16 | 0.23 |
| 7.20 | −0.37 | 0.33 |
| 7.30 | −0.88 | 0.04 |
| 7.40 | −1.02 | −0.34 |
| 7.50 | −1.07 | −0.68 |
| 7.60 | −1.15 | −0.72 |
| 7.70 | −0.89 | −0.49 |
| 7.80 | −0.56 | −0.08 |
| 7.90 | −0.16 | 0.33 |
| 8.00 | 0.47 | 0.58 |

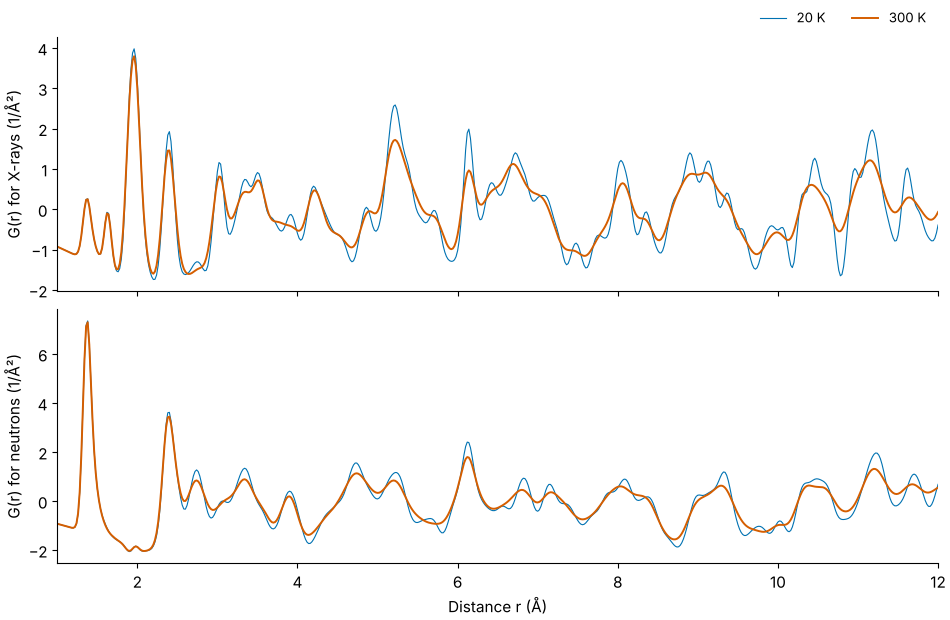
The reduced pair distribution function of S14 at 20 and 300 K, weighted for X-rays and for neutrons. The peaks' widths come from harmonic vibration alone, with no instrument's blur.

#### Kinetic energies and isotopes

An atom's kinetic energy K is half of its share of every mode's energy, and its mean force constant is its mass times its mean square angular frequency. K exceeds the classical 3kT/2 by an amount that, when hot, goes as the force constant over the mass, so among one element's sites the stiffest draws the heavy isotopes most. Modes too soft to count elsewhere are given their classical energy here. For a nominal isotope one unit heavier than the element's mean mass m, whether or not it has one, ln β = (K/kT − 3/2)/(m + 1), to first order in the mass. For the first site below at 300 K that is (87.703/25.852 − 1.5)/(10.81 + 1) = 160.25×10⁻³. Between two phases at equilibrium the difference of their 1000 ln β is the vibrational part of the fractionation, per thousand. In the heaviest elements the nucleus's size matters more.

| Element | Atoms | Nearest neighbour (Å) | K at 20 K (meV) | K at 300 K | K at 600 K | Force constant (N/m) | 1000 ln β at 300 K | At 600 K |
| --- | --- | --- | --- | --- | --- | --- | --- | --- |
| B | 1 | 1.368 | 81.947 | 87.703 | 108.532 | 598 | 160.25 | 50.73 |
| B | 1 | 1.346 | 81.739 | 87.310 | 108.142 | 589 | 158.96 | 50.09 |
| B | 1 | 1.404 | 72.932 | 78.547 | 101.380 | 443 | 130.26 | 39.02 |
| B | 1 | 1.361 | 85.420 | 90.826 | 110.925 | 650 | 170.48 | 54.65 |
| B | 1 | 1.405 | 72.917 | 78.528 | 101.367 | 443 | 130.20 | 38.99 |
| B | 1 | 1.362 | 85.500 | 90.918 | 111.003 | 652 | 170.78 | 54.78 |
| B | 1 | 1.367 | 81.981 | 87.801 | 108.639 | 600 | 160.57 | 50.90 |
| B | 1 | 1.349 | 81.406 | 86.992 | 107.892 | 583 | 157.92 | 49.68 |
| O | 1 | 1.416 | 47.293 | 59.635 | 89.565 | 324 | 47.46 | 13.66 |
| O | 1 | 1.465 | 49.622 | 60.505 | 89.858 | 329 | 49.44 | 14.00 |
| O | 1 | 1.368 | 50.546 | 61.548 | 90.827 | 362 | 51.81 | 15.10 |
| O | 1 | 1.480 | 49.286 | 60.011 | 89.494 | 318 | 48.32 | 13.58 |
| O | 1 | 1.361 | 50.375 | 62.659 | 91.733 | 391 | 54.34 | 16.13 |
| O | 1 | 1.366 | 51.048 | 64.867 | 93.727 | 458 | 59.37 | 18.40 |
| O | 1 | 1.382 | 50.041 | 61.689 | 90.924 | 364 | 52.13 | 15.21 |
| O | 1 | 1.368 | 53.746 | 64.242 | 92.600 | 413 | 57.94 | 17.12 |
| O | 1 | 1.618 | 38.308 | 55.977 | 87.733 | 278 | 39.14 | 11.58 |
| O | 1 | 1.649 | 37.634 | 53.780 | 86.085 | 228 | 34.14 | 9.70 |
| O | 1 | 1.346 | 45.233 | 59.593 | 90.027 | 346 | 47.36 | 14.19 |
| O | 1 | 1.365 | 49.668 | 63.584 | 92.812 | 429 | 56.45 | 17.36 |
| O | 1 | 1.362 | 50.504 | 62.739 | 91.774 | 392 | 54.52 | 16.18 |
| O | 1 | 1.380 | 50.504 | 62.094 | 91.191 | 372 | 53.06 | 15.51 |
| O | 1 | 1.476 | 49.555 | 60.277 | 89.668 | 323 | 48.92 | 13.78 |
| O | 1 | 1.367 | 50.486 | 61.574 | 90.856 | 363 | 51.87 | 15.13 |
| O | 1 | 1.418 | 47.362 | 59.703 | 89.601 | 325 | 47.62 | 13.70 |
| O | 1 | 1.363 | 49.284 | 63.433 | 92.736 | 427 | 56.10 | 17.27 |
| O | 1 | 1.465 | 49.629 | 60.508 | 89.862 | 329 | 49.45 | 14.00 |
| O | 1 | 1.349 | 45.034 | 59.395 | 89.858 | 340 | 46.91 | 14.00 |
| O | 1 | 1.650 | 37.940 | 53.890 | 86.139 | 230 | 34.39 | 9.77 |
| O | 1 | 1.617 | 38.355 | 56.005 | 87.746 | 279 | 39.20 | 11.59 |
| O | 1 | 1.369 | 53.733 | 64.211 | 92.568 | 412 | 57.87 | 17.08 |
| O | 1 | 1.364 | 51.710 | 65.233 | 93.943 | 463 | 60.20 | 18.64 |
| S | 1 | 1.968 | 23.180 | 45.340 | 81.063 | 183 | 7.68 | 2.05 |
| S | 1 | 1.968 | 23.215 | 45.279 | 81.028 | 181 | 7.61 | 2.03 |
| S | 1 | 1.985 | 23.958 | 45.267 | 80.995 | 179 | 7.59 | 2.01 |
| S | 1 | 1.985 | 23.751 | 45.397 | 81.075 | 183 | 7.74 | 2.06 |
| S | 1 | 1.994 | 23.312 | 45.145 | 80.934 | 176 | 7.45 | 1.98 |
| S | 1 | 1.994 | 24.315 | 45.265 | 80.984 | 178 | 7.59 | 2.01 |
| S | 1 | 1.968 | 23.071 | 45.283 | 81.033 | 181 | 7.61 | 2.03 |
| S | 1 | 1.968 | 23.406 | 45.369 | 81.077 | 183 | 7.71 | 2.06 |
| V | 1 | 1.902 | 27.684 | 46.413 | 81.586 | 332 | 5.69 | 1.50 |
| V | 1 | 1.618 | 34.616 | 51.216 | 84.503 | 589 | 9.26 | 2.59 |
| V | 1 | 1.882 | 26.494 | 45.896 | 81.310 | 310 | 5.30 | 1.40 |
| V | 1 | 1.649 | 33.889 | 50.493 | 84.005 | 542 | 8.72 | 2.40 |
| V | 1 | 1.876 | 26.481 | 45.846 | 81.281 | 307 | 5.26 | 1.39 |
| V | 1 | 1.650 | 33.646 | 50.355 | 83.926 | 535 | 8.62 | 2.37 |
| V | 1 | 1.899 | 27.529 | 46.339 | 81.545 | 329 | 5.63 | 1.49 |
| V | 1 | 1.617 | 34.646 | 51.232 | 84.512 | 589 | 9.28 | 2.59 |

### Limits

As a test, six supercells were drawn from the harmonic phonons' own distribution of displacements, with zero-point motion. This is the rms force that the harmonic constants miss in them, as a share of the whole, at the first of 100, 300 and 600 K where it passes 40%. The test's supercell is smaller than the phonons', and has harmonic constants of its own. A large share need not shift an element's mean frequency much.

| T (K) | All atoms of S14 | B | O | S | V |
| --- | --- | --- | --- | --- | --- |
| 600 | 50% | 28% | 35% | 86% | 43% |

The motion is harmonic, so the peaks are symmetric. These values have no error bar of their own. For these phonons DFT's structure of S14 was relaxed afresh in the learned potential, which changed it by 1.1% in volume and up to 0.51 Å in an atom's place. The phonons are those of the result, which can differ from the search's structure too. As relaxed in the potential, S14 has only the symmetry P1 within the tolerance used, so tensors' entries that DFT's P-1 forbids, and small differences between its equal sites, shouldn't be trusted. The potential has no spins, so magnetic order, its heat capacity and its coupling to the lattice are left out. In S14 50% of the rms force at 600 K isn't harmonic, so its values at that temperature and above are rough. No separate long-range electric term is added to the phonons, so the splitting of longitudinal from transverse optical modes is missing at Γ and rough near it. Neutrons are strongly absorbed by natural B, and that absorption is left out.

## Molecular dynamics of VBSO3, polymorph S14

Classical molecular dynamics in a learned interatomic potential, by velocity Verlet with stochastic rescaling of the velocities and of the cell, which sample the constant-temperature, constant-pressure ensemble. It asks whether the structure survives heat, where it melts, and how its atoms move. The nuclei are classical, which overstates the heat capacity and the expansion of light or stiffly bound atoms near room temperature, and understates their motion. The potential has no explicit electrons or spins. The runs last tens of picoseconds in small boxes, so surviving them shows that nothing happens quickly, and says nothing of slow decomposition.

### The box

Relaxed again in the learned potential, the cell has 48 atoms, with a = 6.136, b = 10.307 and c = 10.908 Å, α = 99.8°, β = 92.9° and γ = 105.1°. Its volume is 13.605 Å³ per atom, 2.9% more than in r²SCAN+rVV10. This is the smallest cell with its shortest edges, and all directions below refer to it.

| Atom | Element | x | y | z |
| --- | --- | --- | --- | --- |
| 1 | B | 0.9360 | 0.6038 | 0.3514 |
| 2 | B | 0.1885 | 0.3739 | 0.7307 |
| 3 | B | 0.3057 | 0.6153 | 0.6669 |
| 4 | B | 0.0181 | 0.8279 | 0.2667 |
| 5 | B | 0.3560 | 0.0465 | 0.3324 |
| 6 | B | 0.6460 | 0.8345 | 0.7344 |
| 7 | B | 0.7300 | 0.0565 | 0.6479 |
| 8 | B | 0.4705 | 0.2846 | 0.2665 |
| 9 | O | 0.3333 | 0.2898 | 0.6982 |
| 10 | O | 0.4458 | 0.5991 | 0.5639 |
| 11 | O | 0.0754 | 0.5227 | 0.3638 |
| 12 | O | 0.0987 | 0.6541 | 0.6335 |
| 13 | O | 0.8582 | 0.8986 | 0.2839 |
| 14 | O | 0.9741 | 0.6920 | 0.2683 |
| 15 | O | 0.7588 | 0.5971 | 0.4249 |
| 16 | O | 0.2318 | 0.9010 | 0.2491 |
| 17 | O | 0.7204 | 0.4479 | 0.6441 |
| 18 | O | 0.4562 | 0.7035 | 0.3066 |
| 19 | O | 0.9794 | 0.3123 | 0.7570 |
| 20 | O | 0.2748 | 0.5118 | 0.7379 |
| 21 | O | 0.8089 | 0.7658 | 0.7167 |
| 22 | O | 0.9074 | 0.0582 | 0.5750 |
| 23 | O | 0.5693 | 0.0133 | 0.3623 |
| 24 | O | 0.5929 | 0.1377 | 0.6323 |
| 25 | O | 0.3387 | 0.3767 | 0.2982 |
| 26 | O | 0.3674 | 0.1487 | 0.2612 |
| 27 | O | 0.2201 | 0.0606 | 0.4377 |
| 28 | O | 0.6816 | 0.3354 | 0.2374 |
| 29 | O | 0.2146 | 0.9636 | 0.6995 |
| 30 | O | 0.9494 | 0.2244 | 0.3742 |
| 31 | O | 0.4333 | 0.7594 | 0.7523 |
| 32 | O | 0.6866 | 0.9698 | 0.7324 |
| 33 | S | 0.5058 | 0.7366 | 0.0319 |
| 34 | S | 0.5899 | 0.9374 | 0.0485 |
| 35 | S | 0.7022 | 0.4332 | 0.9762 |
| 36 | S | 0.5577 | 0.2321 | 0.9392 |
| 37 | S | 0.0284 | 0.2330 | 0.0448 |
| 38 | S | 0.0638 | 0.4322 | 0.0555 |
| 39 | S | 0.1594 | 0.9245 | 0.9702 |
| 40 | S | 0.0768 | 0.7234 | 0.9502 |
| 41 | V | 0.5216 | 0.8464 | 0.2428 |
| 42 | V | 0.7663 | 0.5940 | 0.6001 |
| 43 | V | 0.6745 | 0.3141 | 0.7593 |
| 44 | V | 0.4124 | 0.5586 | 0.3869 |
| 45 | V | 0.9884 | 0.3422 | 0.2471 |
| 46 | V | 0.2574 | 0.1048 | 0.6141 |
| 47 | V | 0.1458 | 0.8177 | 0.7579 |
| 48 | V | 0.9013 | 0.0705 | 0.4030 |

It was repeated 2×2×2 times, which gives 384 atoms and a box 11.8 Å wide at its narrowest. The time step was 2 fs, set by the lightest atom.

### Heating until it flows

Three independent runs began at 100 K and were heated at 20 K/ps at zero pressure, with the cell free to change size and shape. The first run's table has every element. Each row is a mean over 2 ps. An element's order is the projection of its 20 strongest Bragg amplitudes on those of the crystal at rest, Re Σ F(hkl) F₀(hkl)* / Σ |F₀(hkl)|². Vibration lowers it gently, and melting takes it to 0. Its move is the mean squared shift, in Å², of its atoms' mean positions since two rows before. The order counts as lost from where its mean over the atoms stays under 0.25, which sliding layers or turning groups can bring about too. The box flows from where every element's move stays over 1.5 Å².

| T (K) | Enthalpy (meV/atom) | V (Å³/atom) | B order | O order | S order | V order | Mean order | B move | O move | S move | V move |
| --- | --- | --- | --- | --- | --- | --- | --- | --- | --- | --- | --- |
| 120 | 0.0 | 13.658 | 0.99 | 0.98 | 0.97 | 0.99 | 0.98 | 0.00 | 0.00 | 0.00 | 0.00 |
| 160 | 10.3 | 13.645 | 0.97 | 0.95 | 0.96 | 0.98 | 0.96 | 0.01 | 0.01 | 0.02 | 0.01 |
| 200 | 19.0 | 13.563 | 0.96 | 0.93 | 0.96 | 0.97 | 0.95 | 0.01 | 0.02 | 0.03 | 0.01 |
| 240 | 29.4 | 13.676 | 0.97 | 0.93 | 0.95 | 0.97 | 0.95 | 0.01 | 0.01 | 0.02 | 0.01 |
| 280 | 39.9 | 13.714 | 0.98 | 0.95 | 0.95 | 0.98 | 0.96 | 0.01 | 0.01 | 0.01 | 0.00 |
| 320 | 49.9 | 13.727 | 0.98 | 0.95 | 0.94 | 0.98 | 0.96 | 0.01 | 0.02 | 0.01 | 0.01 |
| 360 | 60.7 | 13.771 | 0.98 | 0.95 | 0.95 | 0.98 | 0.96 | 0.01 | 0.01 | 0.02 | 0.00 |
| 400 | 70.5 | 13.743 | 0.97 | 0.94 | 0.94 | 0.97 | 0.95 | 0.01 | 0.02 | 0.02 | 0.01 |
| 440 | 86.0 | 13.795 | 0.96 | 0.92 | 0.92 | 0.96 | 0.93 | 0.05 | 0.05 | 0.02 | 0.02 |
| 480 | 97.1 | 13.807 | 0.96 | 0.90 | 0.92 | 0.95 | 0.92 | 0.07 | 0.06 | 0.03 | 0.02 |
| 520 | 107.5 | 13.840 | 0.96 | 0.92 | 0.91 | 0.96 | 0.93 | 0.04 | 0.03 | 0.03 | 0.01 |
| 560 | 122.6 | 13.856 | 0.95 | 0.90 | 0.91 | 0.95 | 0.92 | 0.03 | 0.02 | 0.02 | 0.01 |
| 600 | 128.9 | 13.901 | 0.96 | 0.91 | 0.91 | 0.95 | 0.93 | 0.01 | 0.01 | 0.01 | 0.00 |
| 640 | 142.4 | 13.969 | 0.95 | 0.91 | 0.91 | 0.95 | 0.93 | 0.02 | 0.02 | 0.02 | 0.01 |
| 680 | 155.9 | 14.030 | 0.94 | 0.90 | 0.89 | 0.95 | 0.91 | 0.04 | 0.03 | 0.02 | 0.01 |
| 720 | 158.0 | 13.932 | 0.94 | 0.90 | 0.88 | 0.94 | 0.91 | 0.06 | 0.05 | 0.03 | 0.02 |
| 760 | 168.9 | 13.981 | 0.95 | 0.90 | 0.89 | 0.95 | 0.92 | 0.03 | 0.02 | 0.02 | 0.01 |
| 800 | 178.6 | 14.013 | 0.96 | 0.92 | 0.89 | 0.95 | 0.92 | 0.03 | 0.02 | 0.02 | 0.01 |
| 840 | 194.3 | 14.147 | 0.95 | 0.91 | 0.88 | 0.94 | 0.92 | 0.03 | 0.02 | 0.02 | 0.01 |
| 880 | 209.9 | 14.066 | 0.94 | 0.89 | 0.88 | 0.93 | 0.91 | 0.03 | 0.03 | 0.02 | 0.01 |
| 920 | 216.5 | 14.119 | 0.93 | 0.88 | 0.86 | 0.93 | 0.90 | 0.02 | 0.02 | 0.01 | 0.01 |
| 960 | 221.3 | 14.142 | 0.93 | 0.88 | 0.85 | 0.93 | 0.89 | 0.02 | 0.02 | 0.02 | 0.01 |
| 1000 | 238.9 | 14.281 | 0.93 | 0.89 | 0.85 | 0.94 | 0.90 | 0.03 | 0.03 | 0.02 | 0.01 |
| 1040 | 254.4 | 14.212 | 0.91 | 0.86 | 0.82 | 0.91 | 0.87 | 0.01 | 0.02 | 0.03 | 0.01 |
| 1080 | 269.4 | 14.368 | 0.91 | 0.87 | 0.81 | 0.92 | 0.88 | 0.02 | 0.02 | 0.03 | 0.01 |
| 1120 | 285.6 | 14.276 | 0.89 | 0.83 | 0.80 | 0.89 | 0.84 | 0.01 | 0.01 | 0.03 | 0.01 |
| 1160 | 286.4 | 14.424 | 0.89 | 0.84 | 0.79 | 0.89 | 0.85 | 0.02 | 0.02 | 0.04 | 0.01 |
| 1200 | 299.4 | 14.510 | 0.90 | 0.84 | 0.80 | 0.90 | 0.86 | 0.01 | 0.01 | 0.02 | 0.01 |
| 1240 | 300.9 | 14.407 | 0.88 | 0.84 | 0.80 | 0.89 | 0.85 | 0.02 | 0.02 | 0.03 | 0.01 |
| 1280 | 326.5 | 14.503 | 0.88 | 0.81 | 0.73 | 0.89 | 0.82 | 0.02 | 0.02 | 0.08 | 0.01 |
| 1320 | 329.1 | 14.439 | 0.90 | 0.87 | 0.75 | 0.91 | 0.86 | 0.02 | 0.03 | 0.13 | 0.02 |
| 1360 | 345.7 | 14.273 | 0.87 | 0.81 | 0.75 | 0.87 | 0.82 | 0.02 | 0.03 | 0.11 | 0.02 |
| 1400 | 359.9 | 14.555 | 0.84 | 0.78 | 0.73 | 0.85 | 0.79 | 0.02 | 0.03 | 0.11 | 0.01 |
| 1440 | 368.7 | 14.657 | 0.84 | 0.78 | 0.71 | 0.86 | 0.79 | 0.03 | 0.03 | 0.12 | 0.03 |
| 1480 | 377.6 | 14.655 | 0.86 | 0.81 | 0.67 | 0.87 | 0.80 | 0.03 | 0.04 | 0.27 | 0.03 |
| 1520 | 393.3 | 14.738 | 0.85 | 0.79 | 0.68 | 0.86 | 0.79 | 0.04 | 0.06 | 0.38 | 0.04 |
| 1560 | 413.8 | 15.146 | 0.84 | 0.80 | 0.58 | 0.87 | 0.78 | 0.03 | 0.04 | 0.59 | 0.02 |
| 1600 | 431.1 | 15.036 | 0.80 | 0.74 | 0.50 | 0.81 | 0.72 | 0.06 | 0.08 | 0.94 | 0.06 |
| 1640 | 442.4 | 15.052 | 0.77 | 0.67 | 0.45 | 0.77 | 0.67 | 0.09 | 0.13 | 1.24 | 0.10 |
| 1680 | 455.4 | 15.078 | 0.67 | 0.56 | 0.42 | 0.66 | 0.57 | 0.27 | 0.30 | 1.84 | 0.27 |
| 1720 | 478.1 | 15.131 | 0.74 | 0.65 | 0.42 | 0.72 | 0.64 | 0.08 | 0.11 | 1.67 | 0.09 |
| 1760 | 487.3 | 15.175 | 0.66 | 0.57 | 0.37 | 0.67 | 0.57 | 0.27 | 0.33 | 3.23 | 0.30 |
| 1800 | 504.3 | 15.489 | 0.70 | 0.60 | 0.30 | 0.68 | 0.58 | 0.28 | 0.40 | 4.49 | 0.30 |
| 1840 | 537.5 | 15.717 | 0.62 | 0.52 | 0.25 | 0.61 | 0.51 | 0.42 | 0.66 | 6.05 | 0.43 |
| 1880 | 543.2 | 15.504 | 0.48 | 0.42 | 0.22 | 0.50 | 0.41 | 0.47 | 0.58 | 5.47 | 0.46 |
| 1920 | 584.1 | 15.752 | 0.35 | 0.22 | 0.17 | 0.29 | 0.24 | 1.16 | 1.48 | 6.82 | 1.42 |
| 1960 | 606.5 | 16.061 | 0.17 | 0.06 | 0.12 | 0.02 | 0.08 | 3.46 | 3.92 | 8.16 | 4.22 |
| 2000 | 626.7 | 16.277 | 0.16 | 0.10 | 0.08 | 0.09 | 0.10 | 1.38 | 2.23 | 10.15 | 2.12 |
| 2040 | 656.1 | 16.877 | 0.04 | 0.05 | 0.06 | 0.02 | 0.04 | 7.04 | 8.66 | 12.76 | 8.19 |
| 2080 | 673.7 | 18.016 | 0.06 | 0.06 | 0.04 | 0.05 | 0.05 | 7.67 | 9.93 | 17.88 | 9.48 |
| 2120 | 689.0 | 18.592 | 0.06 | 0.03 | 0.06 | -0.01 | 0.04 | 6.22 | 7.51 | 20.43 | 6.87 |
| 2160 | 720.5 | 19.061 | 0.02 | 0.04 | 0.04 | 0.01 | 0.03 | 3.93 | 5.57 | 27.87 | 6.05 |
| 2200 | 721.5 | 19.668 | 0.01 | 0.02 | 0.07 | 0.03 | 0.03 | 4.62 | 7.17 | 22.12 | 6.86 |

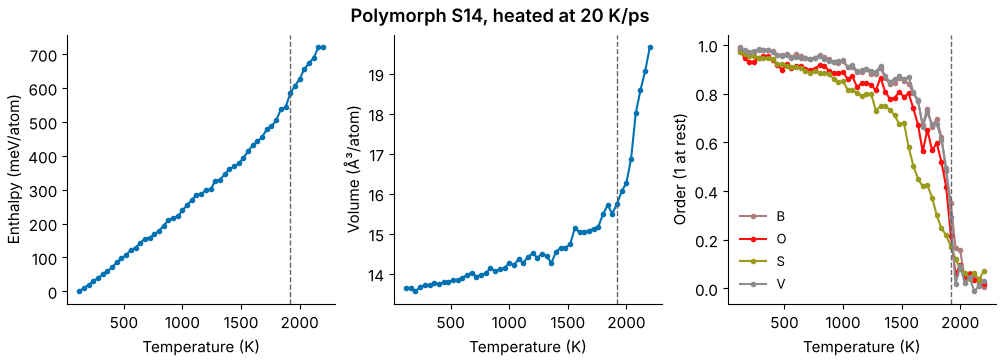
The enthalpy (from the first point), volume and each element's order as polymorph S14 is heated at 20 K/ps in the learned potential. The dashed line, at 1920 K, is where the order's mean over the atoms falls under 0.25 for good.

Heated at 20 K/ps, the crystal lost its order at about 1920 K, and all its atoms flowed from about 2040 K. A perfect crystal with no surface superheats at this rate, so it would melt below where it flowed.

Another run, with the order's mean over the atoms, and the least move among the elements:

| T (K) | Enthalpy (meV/atom) | V (Å³/atom) | Mean order | Move |
| --- | --- | --- | --- | --- |
| 120 | 0.0 | 13.605 | 0.95 | 0.00 |
| 160 | 10.3 | 13.611 | 0.94 | 0.00 |
| 200 | 21.1 | 13.659 | 0.95 | 0.00 |
| 240 | 30.2 | 13.649 | 0.96 | 0.02 |
| 280 | 39.7 | 13.665 | 0.94 | 0.01 |
| 320 | 52.4 | 13.767 | 0.95 | 0.00 |
| 360 | 61.5 | 13.740 | 0.93 | 0.01 |
| 400 | 76.1 | 13.844 | 0.94 | 0.01 |
| 440 | 86.5 | 13.900 | 0.95 | 0.02 |
| 480 | 95.5 | 13.807 | 0.92 | 0.02 |
| 520 | 106.5 | 13.894 | 0.93 | 0.01 |
| 560 | 119.0 | 13.914 | 0.92 | 0.01 |
| 600 | 127.1 | 13.957 | 0.93 | 0.00 |
| 640 | 138.9 | 14.035 | 0.93 | 0.01 |
| 680 | 145.9 | 14.010 | 0.92 | 0.01 |
| 720 | 158.4 | 13.959 | 0.92 | 0.00 |
| 760 | 173.5 | 14.032 | 0.92 | 0.01 |
| 800 | 190.4 | 14.240 | 0.91 | 0.01 |
| 840 | 194.5 | 14.191 | 0.90 | 0.01 |
| 880 | 199.8 | 14.187 | 0.90 | 0.01 |
| 920 | 210.3 | 14.299 | 0.90 | 0.01 |
| 960 | 225.1 | 14.282 | 0.91 | 0.01 |
| 1000 | 237.3 | 14.318 | 0.91 | 0.01 |
| 1040 | 248.5 | 14.103 | 0.89 | 0.01 |
| 1080 | 263.9 | 14.232 | 0.88 | 0.00 |
| 1120 | 266.5 | 14.241 | 0.90 | 0.01 |
| 1160 | 289.0 | 14.327 | 0.89 | 0.01 |
| 1200 | 293.9 | 14.316 | 0.88 | 0.01 |
| 1240 | 324.3 | 14.429 | 0.85 | 0.01 |
| 1280 | 325.7 | 14.464 | 0.84 | 0.02 |
| 1320 | 335.5 | 14.413 | 0.84 | 0.01 |
| 1360 | 345.2 | 14.494 | 0.84 | 0.02 |
| 1400 | 355.4 | 14.554 | 0.86 | 0.02 |
| 1440 | 366.5 | 14.687 | 0.80 | 0.03 |
| 1480 | 374.3 | 14.814 | 0.80 | 0.04 |
| 1520 | 383.8 | 14.789 | 0.74 | 0.03 |
| 1560 | 404.9 | 14.921 | 0.71 | 0.04 |
| 1600 | 424.8 | 14.780 | 0.65 | 0.16 |
| 1640 | 444.2 | 14.817 | 0.55 | 0.35 |
| 1680 | 473.4 | 14.922 | 0.67 | 0.15 |
| 1720 | 480.4 | 14.815 | 0.67 | 0.36 |
| 1760 | 486.0 | 14.748 | 0.56 | 0.27 |
| 1800 | 512.4 | 14.664 | 0.35 | 0.81 |
| 1840 | 511.1 | 15.167 | 0.24 | 0.57 |
| 1880 | 528.3 | 15.592 | 0.29 | 0.34 |
| 1920 | 566.8 | 15.803 | 0.25 | 0.36 |
| 1960 | 600.9 | 16.117 | 0.15 | 0.96 |
| 2000 | 632.0 | 16.230 | 0.16 | 1.99 |
| 2040 | 655.4 | 16.837 | 0.06 | 3.42 |
| 2080 | 678.6 | 16.823 | 0.04 | 5.00 |
| 2120 | 700.1 | 17.204 | 0.03 | 3.81 |
| 2160 | 717.5 | 17.774 | 0.03 | 4.21 |

Another run, with the order's mean over the atoms, and the least move among the elements:

| T (K) | Enthalpy (meV/atom) | V (Å³/atom) | Mean order | Move |
| --- | --- | --- | --- | --- |
| 120 | 0.0 | 13.640 | 0.98 | 0.00 |
| 160 | 9.4 | 13.624 | 0.97 | 0.00 |
| 200 | 20.5 | 13.633 | 0.95 | 0.01 |
| 240 | 31.5 | 13.665 | 0.95 | 0.00 |
| 280 | 39.5 | 13.699 | 0.95 | 0.00 |
| 320 | 52.6 | 13.649 | 0.96 | 0.01 |
| 360 | 64.6 | 13.777 | 0.96 | 0.00 |
| 400 | 73.2 | 13.806 | 0.95 | 0.00 |
| 440 | 85.2 | 13.910 | 0.96 | 0.00 |
| 480 | 94.8 | 13.899 | 0.95 | 0.01 |
| 520 | 104.4 | 13.868 | 0.94 | 0.01 |
| 560 | 118.4 | 13.989 | 0.93 | 0.02 |
| 600 | 133.4 | 14.124 | 0.92 | 0.02 |
| 640 | 137.5 | 14.148 | 0.93 | 0.01 |
| 680 | 148.9 | 14.081 | 0.93 | 0.02 |
| 720 | 163.2 | 14.075 | 0.94 | 0.01 |
| 760 | 165.7 | 14.014 | 0.93 | 0.01 |
| 800 | 178.3 | 14.057 | 0.92 | 0.01 |
| 840 | 187.8 | 14.079 | 0.88 | 0.01 |
| 880 | 198.1 | 13.986 | 0.89 | 0.01 |
| 920 | 212.6 | 14.099 | 0.91 | 0.01 |
| 960 | 223.2 | 14.201 | 0.90 | 0.01 |
| 1000 | 233.8 | 14.346 | 0.91 | 0.01 |
| 1040 | 248.7 | 14.424 | 0.90 | 0.01 |
| 1080 | 264.5 | 14.245 | 0.88 | 0.01 |
| 1120 | 277.5 | 14.512 | 0.88 | 0.01 |
| 1160 | 287.6 | 14.549 | 0.87 | 0.01 |
| 1200 | 290.2 | 14.385 | 0.88 | 0.01 |
| 1240 | 297.0 | 14.490 | 0.87 | 0.01 |
| 1280 | 315.6 | 14.446 | 0.85 | 0.01 |
| 1320 | 321.6 | 14.484 | 0.84 | 0.01 |
| 1360 | 331.0 | 14.492 | 0.84 | 0.03 |
| 1400 | 355.3 | 14.777 | 0.79 | 0.03 |
| 1440 | 370.0 | 14.742 | 0.80 | 0.03 |
| 1480 | 385.0 | 14.789 | 0.79 | 0.03 |
| 1520 | 391.2 | 14.738 | 0.79 | 0.04 |
| 1560 | 414.4 | 14.911 | 0.76 | 0.04 |
| 1600 | 428.0 | 14.819 | 0.73 | 0.06 |
| 1640 | 432.9 | 14.783 | 0.76 | 0.03 |
| 1680 | 432.4 | 14.818 | 0.67 | 0.09 |
| 1720 | 438.2 | 14.983 | 0.74 | 0.04 |
| 1760 | 463.3 | 15.336 | 0.66 | 0.26 |
| 1800 | 489.5 | 14.986 | 0.62 | 0.10 |
| 1840 | 516.8 | 14.885 | 0.40 | 0.54 |
| 1880 | 548.4 | 15.094 | 0.54 | 0.34 |
| 1920 | 556.0 | 15.329 | 0.45 | 1.69 |
| 1960 | 589.8 | 15.630 | 0.33 | 0.78 |
| 2000 | 633.6 | 16.049 | 0.26 | 1.72 |
| 2040 | 637.3 | 16.280 | 0.12 | 5.05 |
| 2080 | 673.2 | 16.849 | 0.11 | 2.65 |
| 2120 | 696.1 | 17.734 | 0.04 | 4.73 |
| 2160 | 716.0 | 18.489 | 0.02 | 3.66 |
| 2200 | 706.5 | 18.386 | 0.03 | 3.48 |

Read in the same way, the runs give:

| Run | Order lost (K) | Flows (K) |
| --- | --- | --- |
| 1 | 1920 | 2040 |
| 2 | 1920 | 2000 |
| 3 | 2040 | 2000 |

Over 3 independent heating runs the order was lost at 1960 ± 40 K. That error is the runs' scatter, and leaves out the potential's own. It is the standard error of the mean, or half the step between rows if that is larger.

### The crystal beside its own melt

A second copy of the box was melted, and cooled to 1360 K. That melt and the crystal were each followed there for 8 ps at zero pressure. The enthalpy is from the crystal at rest. Errors are from five blocks, and are doubled, since blocks so short are correlated.

|  | Enthalpy (meV/atom) | V (Å³/atom) |
| --- | --- | --- |
| Crystal | 380.5 ± 4.5 | 14.547 ± 0.062 |
| Melt | 478.2 ± 6.5 | 17.839 ± 0.151 |

So the heat of melting at that temperature is 478.2 − 380.5 = 98 ± 8 meV per atom, and the volume changes by 17.839/14.547 − 1 = 23%. A melt that is thick at that temperature may not have had time to settle, which those errors leave out.

A surface takes away the barrier to melting, so such a melt was stacked on a slab of the crystal 43.9 Å thick, cut across the c axis where that leaves the least dipole. That gave 1152 atoms, 72.2 Å long, with two interfaces of 250 Å². Copies settled for 4 ps at each temperature and then ran for 40 ps at zero pressure. Melting takes up heat and freezing gives it out, so the enthalpy shows which side grows. The table has it in meV per atom, from the mean of each run's first three values.

| Time (ps) | 1100 K | 1230 K | 1370 K | 1510 K | 1650 K | 1780 K |
| --- | --- | --- | --- | --- | --- | --- |
| 1 | 0.2 | 1.5 | -0.2 | -5.8 | -3.0 | 9.0 |
| 3 | 1.8 | 0.2 | -0.8 | 4.6 | 5.5 | -1.5 |
| 5 | -2.0 | -1.7 | 1.0 | 1.3 | -2.5 | -7.6 |
| 7 | -1.9 | 4.3 | -8.9 | -0.2 | 8.3 | 7.7 |
| 9 | -2.1 | 2.9 | -6.6 | -3.4 | 17.4 | 8.9 |
| 11 | -5.5 | 1.4 | -9.7 | -8.9 | 5.2 | 7.5 |
| 13 | -4.3 | 0.1 | -8.5 | -1.0 | 10.1 | 5.2 |
| 15 | -9.4 | 1.0 | -15.7 | -2.1 | 19.0 | -1.2 |
| 17 | -4.7 | -2.2 | -13.7 | -4.3 | 12.9 | 2.5 |
| 19 | -2.0 | -0.6 | -16.3 | -0.4 | 13.0 | 9.2 |
| 21 | -2.1 | -5.6 | -14.9 | 2.5 | 19.5 | 16.2 |
| 23 | -4.9 | -3.3 | -8.4 | -0.5 | 22.9 | 13.3 |
| 25 | 0.0 | -4.1 | -12.2 | 2.7 | 17.3 | 19.4 |
| 27 | -3.2 | -2.8 | -8.5 | 2.9 | 21.3 | 9.9 |
| 29 | -12.4 | 0.3 | -9.3 | 2.3 | 18.1 | 15.0 |
| 31 | -6.7 | -4.3 | -12.5 | 2.3 | 16.9 | 23.9 |
| 33 | -0.5 | 4.3 | -13.4 | 1.0 | 21.5 | 33.7 |
| 35 | -5.6 | 1.1 | -14.6 | 3.3 | 14.3 | 30.3 |
| 37 | -8.0 | -2.7 | -5.0 | -1.2 | 23.5 | 28.9 |
| 39 | -5.4 | 1.9 | -5.2 | 1.6 | 33.1 | 25.1 |

The mean of the last three values, over the heat of melting of 98 meV per atom, is the run's rise, which is about the share of the box that melted between those times. It misses what melted sooner, so it can be small in a hot run whose slab has gone. Its error is from the scatter between successive values, taken 1.6 times since they are correlated. The table also gives the share of each element's atoms in the slab that ended within 1.5 Å of where they began, and the share of the melt's atoms within 0.7 Å of the crystal's lattice, carried on beyond its faces, at the start and at the end. A run melts if its rise is over 6% and over twice its error. If instead no element kept 30% of its places, its slab counts as gone, by melting while it settled, provided that a colder run melted. Otherwise it has only left its places, as sliding would do too. It grows if half the melt ends on the lattice, or if the enthalpy fell by 6% and the share on the lattice rose by 10 points, since a cold melt also gives out heat by relaxing.

| T (K) | Rise (%) | B kept (%) | O kept (%) | S kept (%) | V kept (%) | Melt on the lattice (%) | Verdict |
| --- | --- | --- | --- | --- | --- | --- | --- |
| 1100 | -6 ± 4 | 95 | 92 | 84 | 97 | 3 to 4 | steady |
| 1230 | 0 ± 3 | 75 | 77 | 59 | 77 | 4 to 4 | steady |
| 1370 | -8 ± 4 | 76 | 76 | 45 | 77 | 4 to 4 | steady |
| 1510 | 1 ± 4 | 76 | 75 | 25 | 75 | 4 to 3 | steady |
| 1650 | 24 ± 7 | 41 | 41 | 5 | 45 | 3 to 4 | melts |
| 1780 | 29 ± 6 | 9 | 6 | 2 | 8 | 2 to 5 | melts |

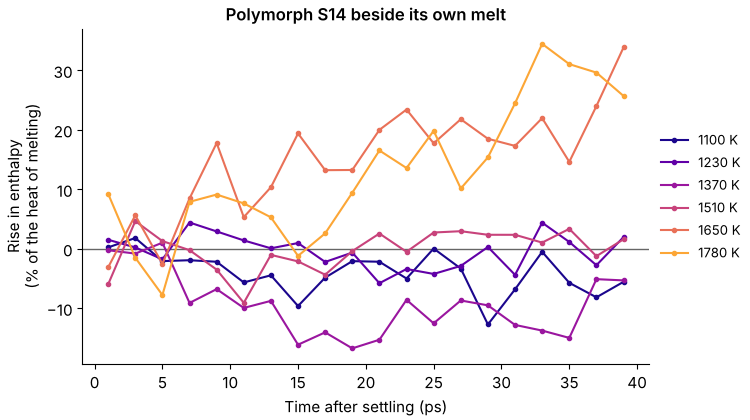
The enthalpy of a box of polymorph S14 and its melt against time, at 6 temperatures, from each run's start and as a share of the heat of melting. A rising line is melting, and a falling one is growth or a relaxing melt. A level line is a slab that neither melts nor grows, or one that has already gone.

Beside its own melt it melted from 1650 K, and at 1510 K did not clearly melt in 40 ps. It was never seen to grow, so the melting point may be well below 1650 K, and below runs in which the slab stood. A complex crystal grows far more slowly than it melts, and a slab this thin can melt a little below the bulk. This is melting to a liquid of the same composition, and a real sample may first split into other compounds, which takes longer than any of these runs.

### Runs at fixed temperatures

Independent runs began from the crystal at rest. Each settled for 10 ps and was measured for 20 ps at zero pressure, and then ran for 20 ps in its mean cell with a weak thermostat, so that the vibrations are undisturbed. The temperatures were chosen from the runs above. The enthalpy is measured from the crystal at rest, and errors are from five blocks.

| T set (K) | T found (K) | Enthalpy (meV/atom) | V (Å³/atom) | a (Å) | b (Å) | c (Å) | α (°) | β (°) | γ (°) |
| --- | --- | --- | --- | --- | --- | --- | --- | --- | --- |
| 300 | 300 | 76.7 ± 0.6 | 13.732 ± 0.013 | 6.137 ± 0.004 | 10.342 ± 0.005 | 10.970 ± 0.011 | 99.40 ± 0.11 | 93.49 ± 0.11 | 105.11 ± 0.05 |
| 600 | 597 | 159.0 ± 1.1 | 14.027 ± 0.008 | 6.129 ± 0.002 | 10.453 ± 0.012 | 11.079 ± 0.026 | 99.52 ± 0.16 | 93.90 ± 0.16 | 104.46 ± 0.06 |
| 900 | 898 | 241.0 ± 1.5 | 14.197 ± 0.017 | 6.130 ± 0.001 | 10.456 ± 0.022 | 11.175 ± 0.027 | 98.56 ± 0.19 | 93.82 ± 0.12 | 104.55 ± 0.15 |
| 1225 | 1233 | 335.1 ± 2.0 | 14.422 ± 0.031 | 6.130 ± 0.006 | 10.462 ± 0.016 | 11.369 ± 0.027 | 99.25 ± 0.34 | 94.33 ± 0.23 | 104.21 ± 0.21 |
| 1525 | 1519 | 435.3 ± 2.8 | 14.955 ± 0.040 | 6.135 ± 0.008 | 10.585 ± 0.028 | 11.538 ± 0.077 | 97.80 ± 0.58 | 93.75 ± 0.22 | 103.44 ± 0.18 |

A run that is still changing shows a drift. These are successive tenths of each measured stretch, as the enthalpy in meV per atom and V in Å³ per atom.

| Tenth | 300 K | 600 K | 900 K | 1225 K | 1525 K |
| --- | --- | --- | --- | --- | --- |
| 1 | 78.7, 13.751 | 153.9, 13.955 | 241.9, 14.223 | 331.7, 14.462 | 443.1, 14.809 |
| 2 | 77.5, 13.665 | 157.0, 14.097 | 242.3, 14.228 | 345.1, 14.542 | 434.0, 14.830 |
| 3 | 77.1, 13.641 | 156.7, 14.007 | 239.5, 14.306 | 339.9, 14.523 | 429.6, 14.929 |
| 4 | 75.2, 13.767 | 160.3, 14.067 | 236.4, 14.127 | 341.6, 14.388 | 434.2, 15.012 |
| 5 | 74.4, 13.814 | 158.1, 14.058 | 237.9, 14.099 | 325.9, 14.412 | 430.5, 14.989 |
| 6 | 75.0, 13.726 | 159.4, 14.040 | 237.0, 14.200 | 339.2, 14.473 | 426.3, 14.948 |
| 7 | 76.9, 13.774 | 163.3, 14.001 | 242.5, 14.288 | 327.3, 14.476 | 431.9, 15.013 |
| 8 | 79.2, 13.739 | 160.5, 13.997 | 240.8, 14.173 | 331.9, 14.311 | 435.6, 14.888 |
| 9 | 80.2, 13.779 | 161.4, 14.001 | 242.1, 14.094 | 338.2, 14.264 | 447.3, 14.997 |
| 10 | 73.1, 13.665 | 159.7, 14.043 | 249.3, 14.230 | 330.0, 14.372 | 441.1, 15.139 |

Straight lines were put through the runs at 300 and 600 K. They take the two coldest runs, and further ones for as long as the framework stands, no element diffuses and the relaxed frame stays within 3 meV per atom of the coldest's (below). A line's slope is Σ (T − T̄) y / Σ (T − T̄)², where T is the temperature found and Σ (T − T̄)² = 44104 K². With y = ln V, the volume's expansion is 3.150/44104 = 71 ± 4 × 10⁻⁶/K. The same for a, b and c gives -4 ± 2, 36 ± 4 and 33 ± 9 × 10⁻⁶/K. With y the enthalpy in meV, the heat capacity is 12220/44104 = 0.2771 meV/K per atom, or 3.22 ± 0.05 k. The errors are from the blocks' errors, or from the points' scatter about the line where that is larger. These are means over that range with classical nuclei, and a classical harmonic crystal has exactly 3 k.

### Whether it survives

The last frame of each run was relaxed at 0 K, cell and all. A crystal that only vibrated returns to its starting energy, one that gathered defects ends above it, and an end below it is a lower structure or distortion that this box can hold. The framework counts as standing if the order's mean over the atoms is over 0.2 and some element's is over 0.3.

| T (K) | B order | O order | S order | V order | Mean order | Relaxed energy (meV/atom) | Relaxed V (Å³/atom) | Atoms off their sites |
| --- | --- | --- | --- | --- | --- | --- | --- | --- |
| 300 | 0.97 | 0.91 | 0.93 | 0.96 | 0.93 | -2.4 | 13.615 | 8 B, 20 O |
| 600 | 0.97 | 0.93 | 0.91 | 0.96 | 0.94 | 0.1 | 13.663 | 7 B, 25 O |
| 900 | 0.95 | 0.90 | 0.85 | 0.94 | 0.91 | 1.8 | 13.740 | 2 B, 14 O |
| 1225 | 0.88 | 0.83 | 0.75 | 0.89 | 0.84 | 4.6 | 13.872 | 3 B, 14 O, 4 S, 1 V |
| 1525 | 0.76 | 0.66 | 0.39 | 0.73 | 0.64 | 20.7 | 13.957 | 16 B, 48 O, 31 S, 16 V |

The framework stood for 50 ps at 300, 600, 900, 1225 and 1525 K. That from 300 K ended 2.4 meV per atom below the starting structure, with 28 atoms more than 0.7 Å from any starting site of their element. That from 1525 K ended 20.7 meV per atom above the starting structure, with 111 atoms more than 0.7 Å from any starting site of their element, and 900 and 1225 K gave a higher state too. That from 600 K ended level with the starting structure, with 32 atoms more than 0.7 Å from any starting site of their element. Most B atoms were at some time over 1 Å from their first site at 1525 K, though no D was resolved. Wide swings, groups that turn or tilt, and a few hops can each do that. Most O atoms were at some time over 1 Å from their first site at 1525 K, though no D was resolved. Wide swings, groups that turn or tilt, and a few hops can each do that. S diffused through the standing framework at 1525 K, with D = 5.9 × 10⁻⁶ cm²/s at 1525 K. Most S atoms were at some time over 1 Å from their first site at 1225 K, though no D was resolved. Wide swings, groups that turn or tilt, and a few hops can each do that.

### Thermal motion

The atoms' paths were followed over the last 40 ps of each run.

The mean squared displacement of B, in Å²:

| Time (ps) | 300 K | 600 K | 900 K | 1225 K | 1525 K |
| --- | --- | --- | --- | --- | --- |
| 0.05 | 0.019 | 0.041 | 0.064 | 0.087 | 0.111 |
| 0.10 | 0.035 | 0.079 | 0.123 | 0.170 | 0.211 |
| 0.15 | 0.041 | 0.100 | 0.158 | 0.221 | 0.271 |
| 0.25 | 0.050 | 0.121 | 0.196 | 0.277 | 0.334 |
| 0.45 | 0.065 | 0.143 | 0.235 | 0.322 | 0.415 |
| 0.75 | 0.068 | 0.149 | 0.240 | 0.312 | 0.479 |
| 1.35 | 0.054 | 0.144 | 0.232 | 0.295 | 0.548 |
| 2.30 | 0.066 | 0.156 | 0.207 | 0.275 | 0.556 |
| 4.00 | 0.072 | 0.161 | 0.222 | 0.280 | 0.633 |
| 6.00 | 0.057 | 0.152 | 0.233 | 0.288 | 0.653 |
| 8.00 | 0.069 | 0.149 | 0.232 | 0.298 | 0.663 |
| 10.00 | 0.074 | 0.161 | 0.261 | 0.283 | 0.702 |
| 12.00 | 0.067 | 0.159 | 0.247 | 0.302 | 0.719 |
| 14.00 | 0.068 | 0.153 | 0.236 | 0.295 | 0.676 |
| 16.00 | 0.069 | 0.154 | 0.237 | 0.304 | 0.699 |

The mean squared displacement of O, in Å²:

| Time (ps) | 300 K | 600 K | 900 K | 1225 K | 1525 K |
| --- | --- | --- | --- | --- | --- |
| 0.05 | 0.040 | 0.082 | 0.127 | 0.173 | 0.218 |
| 0.10 | 0.066 | 0.140 | 0.217 | 0.303 | 0.373 |
| 0.15 | 0.075 | 0.163 | 0.257 | 0.365 | 0.448 |
| 0.25 | 0.081 | 0.174 | 0.286 | 0.408 | 0.508 |
| 0.45 | 0.097 | 0.193 | 0.326 | 0.456 | 0.605 |
| 0.75 | 0.103 | 0.196 | 0.331 | 0.446 | 0.686 |
| 1.35 | 0.086 | 0.187 | 0.315 | 0.425 | 0.762 |
| 2.30 | 0.101 | 0.196 | 0.286 | 0.407 | 0.785 |
| 4.00 | 0.107 | 0.205 | 0.303 | 0.419 | 0.879 |
| 6.00 | 0.088 | 0.194 | 0.317 | 0.428 | 0.908 |
| 8.00 | 0.102 | 0.189 | 0.316 | 0.431 | 0.930 |
| 10.00 | 0.106 | 0.193 | 0.341 | 0.404 | 0.959 |
| 12.00 | 0.101 | 0.202 | 0.324 | 0.446 | 0.990 |
| 14.00 | 0.098 | 0.198 | 0.321 | 0.442 | 0.958 |
| 16.00 | 0.104 | 0.195 | 0.309 | 0.434 | 0.983 |

The mean squared displacement of S, in Å²:

| Time (ps) | 300 K | 600 K | 900 K | 1225 K | 1525 K |
| --- | --- | --- | --- | --- | --- |
| 0.05 | 0.038 | 0.074 | 0.114 | 0.159 | 0.206 |
| 0.10 | 0.084 | 0.169 | 0.261 | 0.382 | 0.533 |
| 0.15 | 0.127 | 0.258 | 0.394 | 0.582 | 0.850 |
| 0.25 | 0.162 | 0.333 | 0.534 | 0.835 | 1.367 |
| 0.45 | 0.110 | 0.200 | 0.363 | 0.711 | 1.794 |
| 0.75 | 0.146 | 0.283 | 0.437 | 0.765 | 2.119 |
| 1.35 | 0.145 | 0.259 | 0.408 | 0.776 | 2.644 |
| 2.30 | 0.149 | 0.262 | 0.392 | 0.791 | 3.328 |
| 4.00 | 0.156 | 0.265 | 0.401 | 0.831 | 4.216 |
| 6.00 | 0.144 | 0.258 | 0.402 | 0.868 | 5.146 |
| 8.00 | 0.152 | 0.261 | 0.415 | 0.869 | 5.976 |
| 10.00 | 0.146 | 0.251 | 0.389 | 0.906 | 6.850 |
| 12.00 | 0.144 | 0.256 | 0.412 | 0.982 | 7.594 |
| 14.00 | 0.147 | 0.240 | 0.404 | 0.990 | 8.122 |
| 16.00 | 0.158 | 0.244 | 0.398 | 0.993 | 8.347 |

The mean squared displacement of V, in Å²:

| Time (ps) | 300 K | 600 K | 900 K | 1225 K | 1525 K |
| --- | --- | --- | --- | --- | --- |
| 0.05 | 0.019 | 0.038 | 0.058 | 0.082 | 0.108 |
| 0.10 | 0.030 | 0.062 | 0.096 | 0.140 | 0.196 |
| 0.15 | 0.040 | 0.079 | 0.123 | 0.180 | 0.252 |
| 0.25 | 0.049 | 0.093 | 0.149 | 0.220 | 0.314 |
| 0.45 | 0.060 | 0.102 | 0.177 | 0.260 | 0.398 |
| 0.75 | 0.062 | 0.103 | 0.181 | 0.255 | 0.478 |
| 1.35 | 0.047 | 0.091 | 0.167 | 0.235 | 0.543 |
| 2.30 | 0.057 | 0.097 | 0.141 | 0.216 | 0.561 |
| 4.00 | 0.062 | 0.108 | 0.157 | 0.225 | 0.650 |
| 6.00 | 0.047 | 0.096 | 0.165 | 0.228 | 0.666 |
| 8.00 | 0.057 | 0.095 | 0.169 | 0.229 | 0.678 |
| 10.00 | 0.062 | 0.094 | 0.185 | 0.221 | 0.692 |
| 12.00 | 0.052 | 0.103 | 0.171 | 0.245 | 0.708 |
| 14.00 | 0.055 | 0.098 | 0.170 | 0.241 | 0.710 |
| 16.00 | 0.056 | 0.097 | 0.167 | 0.227 | 0.691 |

U is the variance of an atom's position along one direction, for the atoms that kept to one site, with their mean position over each picosecond within 1 Å of it, and B = 8π²U is the thermal factor that diffraction would measure. Their errors are from the scatter among copies of one site, and from how far the run was off its temperature, and are doubled, since the copies don't move independently. The counts and the furthest move compare an atom's mean position in the last picosecond with that in the first, so they leave out vibration and fast turning. D is a sixth of the slope of the mean squared displacement, between a tenth and four tenths of the run. It is resolved if it's over three times its error, from resampling the atoms, and ten atoms went beyond 2 Å, or if it's over twice its error and five went beyond 6 Å. The element then diffuses if two went beyond 6 Å, and otherwise D is an upper limit. Short of that, it changes place if any atom went beyond 2 Å, and strays if over a quarter of its atoms didn't keep to one site. Otherwise it vibrates, off its site if half its atoms ended over 0.5 Å from any.

| T (K) | Element | Atoms | Kept one site | Median from a site (Å) | U (Å²) | B (Å²) | Over 2 Å | Over 6 Å | Furthest (Å) | D (cm²/s) | Verdict |
| --- | --- | --- | --- | --- | --- | --- | --- | --- | --- | --- | --- |
| 300 | B | 64 | 64 | 0.26 | 0.0111 ± 0.0011 | 0.87 ± 0.08 | 0 | 0 | 0.7 | not resolved | vibrates |
| 300 | O | 192 | 188 | 0.21 | 0.0162 ± 0.0007 | 1.28 ± 0.06 | 0 | 0 | 0.7 | not resolved | vibrates |
| 300 | S | 64 | 64 | 0.20 | 0.0244 ± 0.0005 | 1.92 ± 0.04 | 0 | 0 | 0.3 | not resolved | vibrates |
| 300 | V | 64 | 64 | 0.16 | 0.0091 ± 0.0005 | 0.72 ± 0.04 | 0 | 0 | 0.2 | not resolved | vibrates |
| 600 | B | 64 | 64 | 0.33 | 0.0264 ± 0.0008 | 2.08 ± 0.06 | 0 | 0 | 0.6 | not resolved | vibrates |
| 600 | O | 192 | 191 | 0.28 | 0.0334 ± 0.0005 | 2.64 ± 0.04 | 0 | 0 | 0.6 | not resolved | vibrates |
| 600 | S | 64 | 64 | 0.18 | 0.0431 ± 0.0008 | 3.41 ± 0.07 | 0 | 0 | 0.3 | not resolved | vibrates |
| 600 | V | 64 | 64 | 0.15 | 0.0166 ± 0.0002 | 1.31 ± 0.02 | 0 | 0 | 0.2 | not resolved | vibrates |
| 900 | B | 64 | 64 | 0.34 | 0.0374 ± 0.0006 | 2.95 ± 0.05 | 0 | 0 | 0.5 | not resolved | vibrates |
| 900 | O | 192 | 192 | 0.29 | 0.0514 ± 0.0005 | 4.06 ± 0.04 | 0 | 0 | 0.6 | not resolved | vibrates |
| 900 | S | 64 | 64 | 0.20 | 0.0672 ± 0.0014 | 5.31 ± 0.11 | 0 | 0 | 0.6 | not resolved | vibrates |
| 900 | V | 64 | 64 | 0.14 | 0.0268 ± 0.0003 | 2.12 ± 0.02 | 0 | 0 | 0.3 | not resolved | vibrates |
| 1225 | B | 64 | 64 | 0.32 | 0.0493 ± 0.0011 | 3.89 ± 0.08 | 0 | 0 | 0.5 | not resolved | vibrates |
| 1225 | O | 192 | 183 | 0.29 | 0.0691 ± 0.0011 | 5.46 ± 0.09 | 0 | 0 | 1.5 | not resolved | vibrates |
| 1225 | S | 64 | 31 | 0.25 | 0.1096 ± 0.0067 | 8.66 ± 0.53 | 5 | 0 | 4.0 | not resolved | changes place |
| 1225 | V | 64 | 64 | 0.16 | 0.0394 ± 0.0010 | 3.11 ± 0.08 | 0 | 0 | 0.7 | not resolved | vibrates |
| 1525 | B | 64 | 29 | 0.37 | 0.1066 ± 0.0047 | 8.42 ± 0.37 | 0 | 0 | 1.2 | not resolved | strays |
| 1525 | O | 192 | 87 | 0.33 | 0.1283 ± 0.0030 | 10.13 ± 0.24 | 2 | 0 | 2.4 | not resolved | changes place |
| 1525 | S | 64 | 0 | 0.87 | none | none | 40 | 6 | 9.5 | 5.94e-6 ± 1.01e-6 | diffuses |
| 1525 | V | 64 | 39 | 0.33 | 0.1014 ± 0.0045 | 8.00 ± 0.35 | 0 | 0 | 1.0 | not resolved | strays |

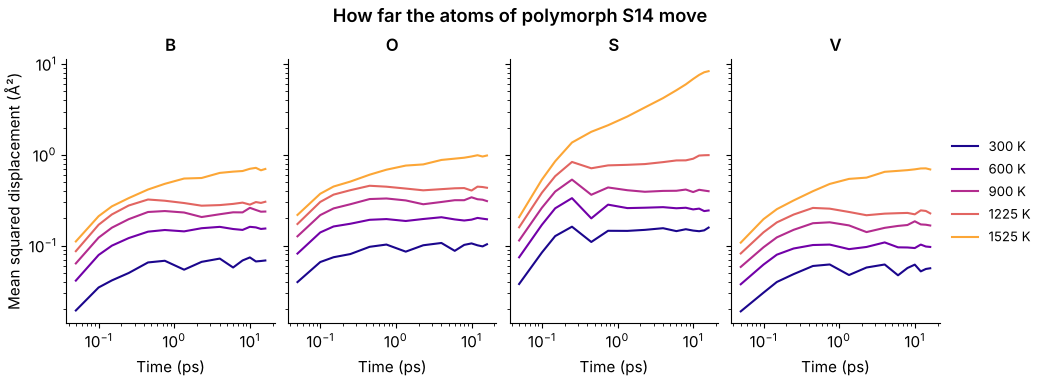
Each element's mean squared displacement against time in polymorph S14, with no defects put in. A level line is bounded motion, such as vibration or a group's turning, and one that keeps rising is hopping, diffusion or the sliding of layers or chains.

### Radial distributions

g(r) is the density of one element's atoms at a distance r from another's, over their mean density. It was gathered in the mean cell in steps of 0.05 Å, and is printed in steps of 0.1 Å from the first that isn't empty.

At 300 K:

| r (Å) | B–B | B–O | B–S | B–V | O–O | O–S | O–V | S–S | S–V | V–V |
| --- | --- | --- | --- | --- | --- | --- | --- | --- | --- | --- |
| 1.25 | 0 | 0.25 | 0 | 0 | 0 | 0 | 0 | 0 | 0 | 0 |
| 1.35 | 0 | 22.60 | 0 | 0 | 0 | 0 | 0 | 0 | 0 | 0 |
| 1.45 | 0 | 10.01 | 0 | 0 | 0 | 0 | 0 | 0 | 0 | 0 |
| 1.55 | 0 | 2.22 | 0 | 0 | 0 | 0 | 0.44 | 0 | 0 | 0 |
| 1.65 | 0 | 0.77 | 0 | 0 | 0 | 0 | 3.21 | 0 | 0 | 0 |
| 1.75 | 0 | 0.12 | 0 | 0 | 0 | 0 | 0.64 | 0 | 0 | 0 |
| 1.85 | 0 | 0.03 | 0 | 0 | 0 | 0 | 5.04 | 0.13 | 0 | 0 |
| 1.95 | 0 | 0 | 0 | 0 | 0 | 0 | 10.01 | 10.39 | 0 | 0 |
| 2.05 | 0 | 0 | 0 | 0 | 0 | 0 | 5.71 | 5.98 | 0 | 0 |
| 2.15 | 0 | 0.01 | 0 | 0 | 0.02 | 0 | 1.33 | 0.28 | 0 | 0 |
| 2.25 | 0 | 0.01 | 0 | 0 | 0.75 | 0 | 0.21 | 1.22 | 0.84 | 0 |
| 2.35 | 0.03 | 0.01 | 0 | 0 | 4.87 | 0 | 0.02 | 1.87 | 4.58 | 0 |
| 2.45 | 0.86 | 0.02 | 0 | 0.08 | 4.08 | 0 | 0 | 1.41 | 4.36 | 0 |
| 2.55 | 5.55 | 0.09 | 0 | 1.31 | 1.59 | 0 | 0 | 0.66 | 1.34 | 0 |
| 2.65 | 6.42 | 0.26 | 0 | 0.95 | 1.31 | 0 | 0 | 0.37 | 0.15 | 0 |
| 2.75 | 1.32 | 0.50 | 0 | 0.45 | 2.23 | 0 | 0 | 0.33 | 0.01 | 0.02 |
| 2.85 | 0.07 | 0.50 | 0 | 2.27 | 2.03 | 0.04 | 0 | 0.47 | 0 | 0.43 |
| 2.95 | 0.01 | 0.45 | 0 | 5.20 | 1.60 | 0.29 | 0 | 0.76 | 0 | 2.88 |
| 3.05 | 0.04 | 0.76 | 0 | 6.19 | 1.44 | 0.74 | 0.03 | 1.07 | 0 | 5.15 |
| 3.15 | 0.03 | 1.13 | 0.01 | 5.16 | 1.05 | 1.38 | 0.21 | 1.33 | 0 | 2.06 |
| 3.25 | 0.06 | 1.62 | 0.10 | 2.63 | 0.78 | 1.75 | 0.71 | 2.91 | 0 | 0.12 |
| 3.35 | 0.09 | 2.18 | 0.28 | 0.80 | 0.63 | 1.76 | 1.13 | 4.67 | 0 | 0.12 |
| 3.45 | 0.34 | 2.10 | 0.77 | 0.10 | 0.42 | 1.59 | 1.18 | 3.79 | 0.02 | 1.84 |
| 3.55 | 0.82 | 1.78 | 1.44 | 0 | 0.30 | 1.22 | 1.23 | 2.51 | 0.19 | 2.73 |
| 3.65 | 1.00 | 1.21 | 1.86 | 0 | 0.32 | 0.87 | 1.26 | 2.42 | 0.64 | 0.56 |
| 3.75 | 0.85 | 1.33 | 1.92 | 0 | 0.39 | 0.67 | 1.20 | 1.90 | 1.28 | 0.02 |
| 3.85 | 0.78 | 1.86 | 1.91 | 0 | 0.64 | 0.57 | 1.14 | 1.59 | 1.53 | 0 |
| 3.95 | 0.52 | 1.30 | 1.82 | 0.03 | 0.88 | 0.64 | 1.34 | 1.18 | 1.33 | 0 |
| 4.05 | 0.25 | 0.91 | 1.61 | 0.35 | 0.71 | 0.77 | 1.71 | 0.83 | 1.09 | 0 |
| 4.15 | 0.05 | 0.89 | 1.55 | 1.29 | 0.62 | 0.88 | 2.39 | 0.71 | 0.76 | 0 |
| 4.25 | 0.01 | 0.66 | 1.52 | 2.13 | 0.76 | 0.91 | 2.20 | 0.54 | 0.39 | 0 |
| 4.35 | 0 | 0.50 | 1.55 | 2.34 | 0.98 | 0.87 | 1.37 | 0.49 | 0.31 | 0 |
| 4.45 | 0 | 0.48 | 1.59 | 2.22 | 1.27 | 0.77 | 0.97 | 0.40 | 0.42 | 0 |
| 4.55 | 0.07 | 0.48 | 1.46 | 1.85 | 1.53 | 0.76 | 0.94 | 0.27 | 0.73 | 0.03 |
| 4.65 | 0.46 | 0.52 | 1.10 | 1.15 | 1.75 | 0.89 | 0.80 | 0.21 | 0.90 | 0.21 |
| 4.75 | 0.85 | 0.67 | 1.04 | 0.57 | 1.72 | 0.97 | 0.70 | 0.21 | 0.85 | 0.90 |
| 4.85 | 0.97 | 0.83 | 1.14 | 0.72 | 1.42 | 1.06 | 0.75 | 0.49 | 0.84 | 1.67 |
| 4.95 | 0.50 | 0.98 | 0.96 | 1.01 | 1.14 | 1.08 | 0.67 | 0.93 | 1.00 | 1.29 |
| 5.05 | 0.70 | 1.03 | 0.86 | 0.96 | 1.11 | 1.09 | 0.54 | 1.45 | 1.10 | 1.41 |
| 5.15 | 2.08 | 0.96 | 0.75 | 0.87 | 1.19 | 1.06 | 0.60 | 1.90 | 1.12 | 2.33 |
| 5.25 | 2.66 | 0.85 | 0.70 | 1.00 | 1.18 | 1.14 | 0.72 | 2.03 | 1.07 | 2.30 |
| 5.35 | 1.89 | 0.86 | 0.71 | 1.10 | 1.08 | 1.21 | 0.99 | 1.82 | 0.94 | 1.88 |
| 5.45 | 1.41 | 0.84 | 0.62 | 1.09 | 0.96 | 1.16 | 1.23 | 1.66 | 0.82 | 1.75 |
| 5.55 | 1.18 | 0.84 | 0.66 | 1.22 | 0.85 | 1.12 | 1.41 | 1.26 | 0.93 | 1.37 |
| 5.65 | 1.01 | 0.88 | 0.79 | 1.26 | 0.72 | 1.02 | 1.38 | 0.85 | 1.07 | 1.18 |
| 5.75 | 0.90 | 1.02 | 0.89 | 1.09 | 0.63 | 0.99 | 1.19 | 0.63 | 1.20 | 0.99 |

At 600 K:

| r (Å) | B–B | B–O | B–S | B–V | O–O | O–S | O–V | S–S | S–V | V–V |
| --- | --- | --- | --- | --- | --- | --- | --- | --- | --- | --- |
| 1.25 | 0 | 1.50 | 0 | 0 | 0 | 0 | 0 | 0 | 0 | 0 |
| 1.35 | 0 | 21.79 | 0 | 0 | 0 | 0 | 0 | 0 | 0 | 0 |
| 1.45 | 0 | 11.02 | 0 | 0 | 0 | 0 | 0 | 0 | 0 | 0 |
| 1.55 | 0 | 0.97 | 0 | 0 | 0 | 0 | 0.41 | 0 | 0 | 0 |
| 1.65 | 0 | 0.26 | 0 | 0 | 0 | 0 | 2.65 | 0 | 0 | 0 |
| 1.75 | 0 | 0.10 | 0 | 0 | 0 | 0 | 1.71 | 0 | 0 | 0 |
| 1.85 | 0 | 0.04 | 0 | 0 | 0 | 0 | 5.34 | 0.80 | 0 | 0 |
| 1.95 | 0 | 0.04 | 0 | 0 | 0 | 0 | 8.51 | 9.51 | 0 | 0 |
| 2.05 | 0 | 0.03 | 0 | 0 | 0 | 0 | 5.61 | 6.49 | 0 | 0 |
| 2.15 | 0 | 0.05 | 0 | 0 | 0.03 | 0 | 2.15 | 0.65 | 0.08 | 0 |
| 2.25 | 0 | 0.07 | 0 | 0 | 0.93 | 0 | 0.48 | 1.10 | 1.36 | 0 |
| 2.35 | 0.07 | 0.15 | 0 | 0 | 4.16 | 0 | 0.06 | 1.43 | 4.01 | 0 |
| 2.45 | 0.93 | 0.22 | 0 | 0.04 | 3.64 | 0 | 0.01 | 1.05 | 3.70 | 0 |
| 2.55 | 3.83 | 0.27 | 0 | 0.33 | 1.74 | 0 | 0 | 0.78 | 1.60 | 0 |
| 2.65 | 4.96 | 0.37 | 0 | 0.50 | 1.60 | 0 | 0 | 0.73 | 0.46 | 0.01 |
| 2.75 | 1.36 | 0.36 | 0 | 1.10 | 2.10 | 0.04 | 0 | 0.64 | 0.18 | 0.07 |
| 2.85 | 0.19 | 0.47 | 0 | 2.91 | 2.15 | 0.19 | 0 | 0.76 | 0.04 | 0.50 |
| 2.95 | 0.19 | 0.55 | 0 | 5.73 | 1.79 | 0.49 | 0.01 | 0.72 | 0.01 | 2.02 |
| 3.05 | 0.31 | 0.80 | 0 | 6.90 | 1.46 | 0.93 | 0.06 | 0.89 | 0 | 3.97 |
| 3.15 | 0.58 | 1.12 | 0.07 | 4.88 | 1.19 | 1.48 | 0.22 | 1.25 | 0 | 3.15 |
| 3.25 | 0.94 | 1.59 | 0.12 | 2.28 | 0.95 | 1.71 | 0.52 | 2.63 | 0.01 | 0.90 |
| 3.35 | 1.09 | 1.95 | 0.37 | 0.70 | 0.69 | 1.62 | 0.93 | 3.55 | 0.02 | 0.27 |
| 3.45 | 1.28 | 2.03 | 0.65 | 0.16 | 0.47 | 1.30 | 1.24 | 3.47 | 0.09 | 1.56 |
| 3.55 | 1.09 | 1.88 | 1.04 | 0.02 | 0.33 | 0.98 | 1.43 | 2.98 | 0.35 | 2.24 |
| 3.65 | 0.68 | 1.47 | 1.50 | 0 | 0.29 | 0.75 | 1.36 | 2.40 | 0.72 | 1.12 |
| 3.75 | 0.55 | 1.27 | 1.83 | 0 | 0.35 | 0.60 | 1.21 | 2.10 | 0.98 | 0.19 |
| 3.85 | 0.36 | 1.43 | 1.87 | 0.01 | 0.54 | 0.58 | 1.05 | 1.84 | 1.31 | 0.01 |
| 3.95 | 0.18 | 1.29 | 1.84 | 0.09 | 0.76 | 0.67 | 1.23 | 1.42 | 1.19 | 0 |
| 4.05 | 0.13 | 1.03 | 1.69 | 0.42 | 0.77 | 0.78 | 1.65 | 1.02 | 1.04 | 0 |
| 4.15 | 0.06 | 0.96 | 1.50 | 1.11 | 0.78 | 0.89 | 2.22 | 0.81 | 0.74 | 0 |
| 4.25 | 0.02 | 0.88 | 1.54 | 1.90 | 0.89 | 0.93 | 2.16 | 0.58 | 0.55 | 0 |
| 4.35 | 0 | 0.73 | 1.49 | 2.22 | 0.99 | 0.88 | 1.44 | 0.50 | 0.55 | 0 |
| 4.45 | 0.01 | 0.62 | 1.47 | 2.00 | 1.14 | 0.86 | 1.03 | 0.39 | 0.59 | 0 |
| 4.55 | 0.02 | 0.54 | 1.34 | 1.68 | 1.34 | 0.83 | 0.88 | 0.33 | 0.74 | 0.04 |
| 4.65 | 0.08 | 0.50 | 1.22 | 1.43 | 1.52 | 0.82 | 0.90 | 0.32 | 0.78 | 0.16 |
| 4.75 | 0.23 | 0.55 | 1.03 | 1.20 | 1.57 | 0.86 | 0.85 | 0.36 | 0.78 | 0.54 |
| 4.85 | 0.42 | 0.63 | 0.92 | 1.05 | 1.40 | 0.93 | 0.75 | 0.51 | 0.78 | 1.18 |
| 4.95 | 0.65 | 0.88 | 0.87 | 0.85 | 1.21 | 0.99 | 0.66 | 0.70 | 0.80 | 1.75 |
| 5.05 | 1.27 | 1.16 | 0.75 | 0.65 | 1.11 | 1.11 | 0.59 | 1.08 | 0.96 | 1.73 |
| 5.15 | 2.36 | 1.12 | 0.80 | 0.56 | 1.16 | 1.19 | 0.61 | 1.51 | 1.06 | 1.63 |
| 5.25 | 2.88 | 0.96 | 0.81 | 0.74 | 1.26 | 1.24 | 0.69 | 1.76 | 1.06 | 1.89 |
| 5.35 | 2.33 | 0.84 | 0.87 | 0.99 | 1.24 | 1.23 | 0.92 | 1.90 | 0.94 | 2.04 |
| 5.45 | 1.72 | 0.79 | 0.83 | 1.44 | 1.21 | 1.20 | 1.13 | 1.61 | 0.96 | 1.98 |
| 5.55 | 1.34 | 0.73 | 0.82 | 1.65 | 1.01 | 1.11 | 1.26 | 1.47 | 0.91 | 1.64 |
| 5.65 | 1.09 | 0.82 | 0.77 | 1.59 | 0.80 | 1.03 | 1.28 | 1.21 | 1.05 | 1.17 |
| 5.75 | 0.93 | 0.98 | 0.81 | 1.13 | 0.62 | 0.96 | 1.21 | 0.96 | 1.24 | 0.96 |

At 900 K:

| r (Å) | B–B | B–O | B–S | B–V | O–O | O–S | O–V | S–S | S–V | V–V |
| --- | --- | --- | --- | --- | --- | --- | --- | --- | --- | --- |
| 1.15 | 0 | 0.01 | 0 | 0 | 0 | 0 | 0 | 0 | 0 | 0 |
| 1.25 | 0 | 2.54 | 0 | 0 | 0 | 0 | 0 | 0 | 0 | 0 |
| 1.35 | 0 | 20.44 | 0 | 0 | 0 | 0 | 0 | 0 | 0 | 0 |
| 1.45 | 0 | 11.13 | 0 | 0 | 0 | 0 | 0.01 | 0 | 0 | 0 |
| 1.55 | 0 | 1.46 | 0 | 0 | 0 | 0 | 0.53 | 0 | 0 | 0 |
| 1.65 | 0 | 0.25 | 0 | 0 | 0 | 0 | 2.45 | 0 | 0 | 0 |
| 1.75 | 0 | 0.11 | 0 | 0 | 0 | 0 | 2.18 | 0 | 0 | 0 |
| 1.85 | 0 | 0.06 | 0 | 0 | 0 | 0 | 5.49 | 1.50 | 0 | 0 |
| 1.95 | 0 | 0.03 | 0 | 0 | 0 | 0 | 7.60 | 8.80 | 0 | 0 |
| 2.05 | 0 | 0.05 | 0 | 0 | 0 | 0 | 5.29 | 5.82 | 0 | 0 |
| 2.15 | 0 | 0.05 | 0 | 0 | 0.11 | 0 | 2.52 | 1.66 | 0.31 | 0 |
| 2.25 | 0.02 | 0.09 | 0 | 0 | 1.26 | 0 | 0.81 | 1.25 | 1.60 | 0 |
| 2.35 | 0.16 | 0.12 | 0 | 0.02 | 3.75 | 0 | 0.20 | 1.32 | 3.43 | 0 |
| 2.45 | 1.24 | 0.18 | 0 | 0.06 | 3.53 | 0 | 0.04 | 1.00 | 3.21 | 0 |
| 2.55 | 3.54 | 0.29 | 0 | 0.28 | 2.00 | 0 | 0.02 | 0.75 | 1.73 | 0.01 |
| 2.65 | 4.09 | 0.34 | 0 | 0.53 | 1.71 | 0.02 | 0 | 0.65 | 0.73 | 0.02 |
| 2.75 | 1.93 | 0.41 | 0 | 1.24 | 1.95 | 0.09 | 0 | 0.62 | 0.29 | 0.12 |
| 2.85 | 0.46 | 0.47 | 0.01 | 3.20 | 1.99 | 0.29 | 0.01 | 0.62 | 0.10 | 0.55 |
| 2.95 | 0.26 | 0.63 | 0.01 | 5.45 | 1.79 | 0.58 | 0.03 | 0.85 | 0.05 | 1.83 |
| 3.05 | 0.39 | 0.82 | 0.04 | 6.44 | 1.48 | 0.96 | 0.12 | 1.03 | 0.01 | 3.30 |
| 3.15 | 0.67 | 1.18 | 0.07 | 4.76 | 1.16 | 1.25 | 0.26 | 1.71 | 0.01 | 3.09 |
| 3.25 | 0.89 | 1.51 | 0.23 | 2.49 | 0.98 | 1.34 | 0.59 | 2.79 | 0.02 | 1.42 |
| 3.35 | 1.07 | 1.83 | 0.38 | 0.95 | 0.71 | 1.38 | 0.82 | 3.30 | 0.05 | 0.81 |
| 3.45 | 1.02 | 2.02 | 0.68 | 0.29 | 0.53 | 1.25 | 1.16 | 3.17 | 0.13 | 1.58 |
| 3.55 | 0.97 | 1.88 | 0.97 | 0.05 | 0.42 | 0.98 | 1.32 | 2.60 | 0.30 | 2.05 |
| 3.65 | 0.75 | 1.60 | 1.29 | 0.02 | 0.34 | 0.81 | 1.35 | 2.31 | 0.53 | 0.96 |
| 3.75 | 0.58 | 1.36 | 1.53 | 0.02 | 0.40 | 0.64 | 1.28 | 2.07 | 0.87 | 0.30 |
| 3.85 | 0.38 | 1.44 | 1.60 | 0.06 | 0.55 | 0.66 | 1.20 | 1.71 | 1.02 | 0.05 |
| 3.95 | 0.20 | 1.32 | 1.64 | 0.21 | 0.74 | 0.73 | 1.33 | 1.44 | 1.06 | 0.02 |
| 4.05 | 0.16 | 1.09 | 1.56 | 0.57 | 0.86 | 0.77 | 1.72 | 1.01 | 0.98 | 0 |
| 4.15 | 0.10 | 0.94 | 1.55 | 1.21 | 0.88 | 0.85 | 2.07 | 0.91 | 0.92 | 0 |
| 4.25 | 0.04 | 0.83 | 1.43 | 1.86 | 0.91 | 0.91 | 2.02 | 0.70 | 0.69 | 0 |
| 4.35 | 0.02 | 0.73 | 1.44 | 2.02 | 1.02 | 0.88 | 1.46 | 0.62 | 0.68 | 0 |
| 4.45 | 0.01 | 0.62 | 1.39 | 1.92 | 1.15 | 0.82 | 1.08 | 0.44 | 0.69 | 0.02 |
| 4.55 | 0.06 | 0.56 | 1.32 | 1.62 | 1.29 | 0.86 | 0.94 | 0.45 | 0.75 | 0.11 |
| 4.65 | 0.13 | 0.56 | 1.26 | 1.31 | 1.45 | 0.82 | 0.93 | 0.46 | 0.74 | 0.32 |
| 4.75 | 0.31 | 0.57 | 1.11 | 1.18 | 1.45 | 0.84 | 0.88 | 0.57 | 0.70 | 0.61 |
| 4.85 | 0.52 | 0.67 | 1.00 | 1.08 | 1.38 | 0.89 | 0.78 | 0.69 | 0.74 | 1.15 |
| 4.95 | 0.80 | 0.89 | 1.05 | 0.94 | 1.25 | 0.96 | 0.69 | 0.87 | 0.70 | 1.57 |
| 5.05 | 1.46 | 1.10 | 0.95 | 0.76 | 1.16 | 1.03 | 0.64 | 1.14 | 0.82 | 1.72 |
| 5.15 | 2.14 | 1.13 | 0.97 | 0.66 | 1.20 | 1.12 | 0.66 | 1.37 | 0.95 | 1.72 |
| 5.25 | 2.41 | 0.99 | 0.88 | 0.75 | 1.24 | 1.15 | 0.73 | 1.49 | 1.00 | 1.68 |
| 5.35 | 2.36 | 0.88 | 0.89 | 1.06 | 1.24 | 1.19 | 0.87 | 1.56 | 1.13 | 1.84 |
| 5.45 | 1.76 | 0.81 | 0.83 | 1.37 | 1.15 | 1.18 | 1.02 | 1.46 | 1.14 | 1.77 |
| 5.55 | 1.43 | 0.78 | 0.83 | 1.51 | 1.01 | 1.11 | 1.19 | 1.41 | 1.08 | 1.67 |
| 5.65 | 1.13 | 0.84 | 0.82 | 1.41 | 0.84 | 1.08 | 1.23 | 1.26 | 1.21 | 1.29 |
| 5.75 | 0.97 | 0.99 | 0.78 | 1.12 | 0.67 | 1.02 | 1.21 | 1.07 | 1.18 | 1.11 |

At 1225 K:

| r (Å) | B–B | B–O | B–S | B–V | O–O | O–S | O–V | S–S | S–V | V–V |
| --- | --- | --- | --- | --- | --- | --- | --- | --- | --- | --- |
| 1.15 | 0 | 0.01 | 0 | 0 | 0 | 0 | 0 | 0 | 0 | 0 |
| 1.25 | 0 | 3.41 | 0 | 0 | 0 | 0 | 0 | 0 | 0 | 0 |
| 1.35 | 0 | 19.09 | 0 | 0 | 0 | 0 | 0 | 0 | 0 | 0 |
| 1.45 | 0 | 11.59 | 0 | 0 | 0 | 0 | 0 | 0 | 0 | 0 |
| 1.55 | 0 | 1.84 | 0 | 0 | 0 | 0 | 0.64 | 0 | 0 | 0 |
| 1.65 | 0 | 0.28 | 0 | 0 | 0 | 0 | 2.31 | 0 | 0 | 0 |
| 1.75 | 0 | 0.12 | 0 | 0 | 0 | 0 | 2.60 | 0.03 | 0 | 0 |
| 1.85 | 0 | 0.06 | 0 | 0 | 0 | 0 | 5.36 | 1.92 | 0 | 0 |
| 1.95 | 0 | 0.04 | 0 | 0 | 0 | 0 | 7.02 | 7.46 | 0.01 | 0 |
| 2.05 | 0 | 0.06 | 0 | 0 | 0.01 | 0 | 5.18 | 6.52 | 0.09 | 0 |
| 2.15 | 0.01 | 0.06 | 0 | 0 | 0.23 | 0 | 2.66 | 2.57 | 0.47 | 0 |
| 2.25 | 0.07 | 0.09 | 0 | 0 | 1.40 | 0 | 1.05 | 1.33 | 1.87 | 0 |
| 2.35 | 0.29 | 0.12 | 0 | 0 | 3.52 | 0 | 0.38 | 1.11 | 2.75 | 0 |
| 2.45 | 1.44 | 0.20 | 0.01 | 0.07 | 3.40 | 0.01 | 0.11 | 0.81 | 2.73 | 0 |
| 2.55 | 3.01 | 0.27 | 0.01 | 0.26 | 2.22 | 0.02 | 0.04 | 0.69 | 1.70 | 0.01 |
| 2.65 | 3.76 | 0.34 | 0.01 | 0.57 | 1.81 | 0.08 | 0.02 | 0.58 | 0.85 | 0.04 |
| 2.75 | 2.25 | 0.42 | 0.01 | 1.53 | 1.91 | 0.17 | 0.01 | 0.55 | 0.38 | 0.23 |
| 2.85 | 0.61 | 0.53 | 0.01 | 3.18 | 1.90 | 0.37 | 0.02 | 0.71 | 0.23 | 0.60 |
| 2.95 | 0.44 | 0.65 | 0.04 | 5.37 | 1.69 | 0.59 | 0.08 | 0.96 | 0.11 | 1.69 |
| 3.05 | 0.48 | 0.90 | 0.08 | 6.11 | 1.47 | 0.85 | 0.16 | 1.40 | 0.10 | 2.82 |
| 3.15 | 0.66 | 1.13 | 0.17 | 4.68 | 1.25 | 1.08 | 0.33 | 1.69 | 0.08 | 2.83 |
| 3.25 | 0.90 | 1.54 | 0.32 | 2.66 | 0.99 | 1.20 | 0.58 | 2.59 | 0.11 | 1.96 |
| 3.35 | 0.96 | 1.79 | 0.39 | 1.12 | 0.76 | 1.16 | 0.85 | 3.00 | 0.14 | 1.23 |
| 3.45 | 0.97 | 1.92 | 0.59 | 0.40 | 0.58 | 1.10 | 1.08 | 2.78 | 0.20 | 1.79 |
| 3.55 | 0.97 | 1.93 | 0.81 | 0.14 | 0.49 | 0.97 | 1.21 | 2.22 | 0.29 | 1.52 |
| 3.65 | 0.82 | 1.68 | 1.05 | 0.04 | 0.44 | 0.84 | 1.36 | 1.93 | 0.51 | 0.97 |
| 3.75 | 0.61 | 1.54 | 1.28 | 0.06 | 0.51 | 0.76 | 1.32 | 1.83 | 0.73 | 0.42 |
| 3.85 | 0.39 | 1.56 | 1.27 | 0.16 | 0.65 | 0.71 | 1.35 | 1.46 | 0.82 | 0.13 |
| 3.95 | 0.27 | 1.38 | 1.44 | 0.39 | 0.75 | 0.73 | 1.48 | 1.24 | 0.94 | 0.03 |
| 4.05 | 0.14 | 1.10 | 1.47 | 0.82 | 0.86 | 0.72 | 1.71 | 1.27 | 0.92 | 0.01 |
| 4.15 | 0.07 | 0.93 | 1.45 | 1.37 | 0.90 | 0.80 | 1.98 | 1.00 | 0.87 | 0.01 |
| 4.25 | 0.05 | 0.79 | 1.45 | 1.74 | 0.97 | 0.84 | 1.89 | 0.88 | 0.81 | 0 |
| 4.35 | 0.05 | 0.70 | 1.43 | 1.89 | 1.06 | 0.85 | 1.54 | 0.84 | 0.74 | 0.02 |
| 4.45 | 0.04 | 0.63 | 1.48 | 1.78 | 1.19 | 0.82 | 1.17 | 0.76 | 0.72 | 0.05 |
| 4.55 | 0.09 | 0.58 | 1.34 | 1.49 | 1.32 | 0.84 | 1.05 | 0.80 | 0.73 | 0.17 |
| 4.65 | 0.26 | 0.56 | 1.23 | 1.33 | 1.40 | 0.83 | 0.91 | 0.81 | 0.66 | 0.45 |
| 4.75 | 0.40 | 0.60 | 1.17 | 1.10 | 1.41 | 0.86 | 0.89 | 0.79 | 0.68 | 0.76 |
| 4.85 | 0.74 | 0.74 | 1.13 | 1.06 | 1.32 | 0.89 | 0.81 | 0.98 | 0.72 | 1.14 |
| 4.95 | 1.02 | 0.93 | 1.04 | 1.00 | 1.25 | 0.90 | 0.72 | 1.02 | 0.74 | 1.56 |
| 5.05 | 1.50 | 1.09 | 0.95 | 0.90 | 1.20 | 0.97 | 0.68 | 1.11 | 0.76 | 1.63 |
| 5.15 | 2.06 | 1.09 | 0.92 | 0.81 | 1.16 | 1.06 | 0.69 | 1.22 | 0.84 | 1.59 |
| 5.25 | 2.26 | 1.04 | 0.94 | 0.90 | 1.21 | 1.08 | 0.75 | 1.25 | 0.89 | 1.57 |
| 5.35 | 2.06 | 0.94 | 0.91 | 1.06 | 1.20 | 1.14 | 0.83 | 1.27 | 1.04 | 1.51 |
| 5.45 | 1.79 | 0.86 | 0.87 | 1.19 | 1.12 | 1.12 | 1.03 | 1.28 | 1.03 | 1.62 |
| 5.55 | 1.46 | 0.86 | 0.85 | 1.33 | 1.00 | 1.15 | 1.07 | 1.21 | 1.11 | 1.51 |
| 5.65 | 1.26 | 0.88 | 0.93 | 1.25 | 0.88 | 1.12 | 1.16 | 1.20 | 1.20 | 1.43 |
| 5.75 | 1.18 | 1.05 | 0.89 | 1.09 | 0.77 | 1.04 | 1.15 | 1.13 | 1.19 | 1.30 |

At 1525 K:

| r (Å) | B–B | B–O | B–S | B–V | O–O | O–S | O–V | S–S | S–V | V–V |
| --- | --- | --- | --- | --- | --- | --- | --- | --- | --- | --- |
| 1.15 | 0 | 0.09 | 0 | 0 | 0 | 0 | 0 | 0 | 0 | 0 |
| 1.25 | 0 | 4.39 | 0 | 0 | 0 | 0 | 0 | 0 | 0 | 0 |
| 1.35 | 0 | 18.29 | 0 | 0 | 0 | 0 | 0 | 0 | 0 | 0 |
| 1.45 | 0 | 11.36 | 0 | 0 | 0 | 0 | 0 | 0 | 0 | 0 |
| 1.55 | 0 | 2.69 | 0 | 0 | 0 | 0 | 0.72 | 0 | 0 | 0 |
| 1.65 | 0 | 0.53 | 0 | 0 | 0 | 0 | 2.19 | 0 | 0 | 0 |
| 1.75 | 0 | 0.15 | 0 | 0 | 0 | 0 | 2.96 | 0.03 | 0 | 0 |
| 1.85 | 0 | 0.05 | 0 | 0 | 0 | 0 | 5.45 | 1.52 | 0.01 | 0 |
| 1.95 | 0 | 0.05 | 0.01 | 0 | 0 | 0 | 6.53 | 5.48 | 0.17 | 0 |
| 2.05 | 0 | 0.04 | 0.01 | 0 | 0.04 | 0 | 4.97 | 7.14 | 0.60 | 0 |
| 2.15 | 0.04 | 0.09 | 0 | 0 | 0.36 | 0 | 2.91 | 4.16 | 0.83 | 0 |
| 2.25 | 0.24 | 0.09 | 0 | 0 | 1.68 | 0 | 1.29 | 2.02 | 1.93 | 0 |
| 2.35 | 0.79 | 0.13 | 0.02 | 0.11 | 3.26 | 0.02 | 0.58 | 0.92 | 2.31 | 0 |
| 2.45 | 1.72 | 0.16 | 0.01 | 0.14 | 3.37 | 0.03 | 0.24 | 0.44 | 1.70 | 0.01 |
| 2.55 | 2.98 | 0.26 | 0.02 | 0.34 | 2.43 | 0.09 | 0.13 | 0.36 | 1.15 | 0.04 |
| 2.65 | 3.51 | 0.33 | 0.03 | 0.78 | 1.89 | 0.19 | 0.08 | 0.37 | 0.70 | 0.07 |
| 2.75 | 1.89 | 0.43 | 0.07 | 1.56 | 1.88 | 0.33 | 0.07 | 0.44 | 0.39 | 0.29 |
| 2.85 | 0.75 | 0.56 | 0.11 | 3.27 | 1.87 | 0.52 | 0.09 | 0.63 | 0.35 | 0.94 |
| 2.95 | 0.37 | 0.74 | 0.18 | 5.00 | 1.70 | 0.75 | 0.18 | 0.76 | 0.18 | 1.75 |
| 3.05 | 0.46 | 1.03 | 0.32 | 5.79 | 1.50 | 0.91 | 0.26 | 1.44 | 0.22 | 2.72 |
| 3.15 | 0.54 | 1.24 | 0.40 | 4.69 | 1.30 | 0.96 | 0.44 | 1.50 | 0.19 | 2.83 |
| 3.25 | 0.66 | 1.50 | 0.54 | 2.85 | 1.09 | 1.04 | 0.69 | 2.06 | 0.27 | 2.35 |
| 3.35 | 0.83 | 1.78 | 0.63 | 1.42 | 0.88 | 0.98 | 0.92 | 2.18 | 0.32 | 1.84 |
| 3.45 | 0.79 | 1.91 | 0.85 | 0.70 | 0.73 | 0.90 | 1.13 | 2.13 | 0.34 | 1.85 |
| 3.55 | 0.88 | 2.05 | 0.87 | 0.35 | 0.70 | 0.81 | 1.28 | 1.73 | 0.46 | 1.30 |
| 3.65 | 0.83 | 1.93 | 1.00 | 0.24 | 0.62 | 0.78 | 1.35 | 1.67 | 0.51 | 0.69 |
| 3.75 | 0.71 | 1.83 | 1.07 | 0.38 | 0.70 | 0.76 | 1.48 | 1.48 | 0.58 | 0.29 |
| 3.85 | 0.57 | 1.66 | 1.12 | 0.54 | 0.78 | 0.71 | 1.53 | 1.33 | 0.58 | 0.13 |
| 3.95 | 0.44 | 1.44 | 1.22 | 0.81 | 0.88 | 0.75 | 1.64 | 1.37 | 0.61 | 0.09 |
| 4.05 | 0.29 | 1.21 | 1.19 | 1.20 | 0.94 | 0.73 | 1.82 | 1.09 | 0.68 | 0.09 |
| 4.15 | 0.20 | 0.93 | 1.24 | 1.55 | 1.02 | 0.78 | 1.99 | 1.06 | 0.69 | 0.12 |
| 4.25 | 0.19 | 0.77 | 1.27 | 1.77 | 1.08 | 0.75 | 1.92 | 1.07 | 0.71 | 0.17 |
| 4.35 | 0.18 | 0.63 | 1.22 | 1.70 | 1.10 | 0.78 | 1.61 | 1.05 | 0.70 | 0.22 |
| 4.45 | 0.22 | 0.63 | 1.16 | 1.56 | 1.24 | 0.78 | 1.31 | 1.11 | 0.76 | 0.34 |
| 4.55 | 0.35 | 0.60 | 1.12 | 1.34 | 1.31 | 0.82 | 1.08 | 1.10 | 0.76 | 0.52 |
| 4.65 | 0.54 | 0.59 | 1.09 | 1.11 | 1.37 | 0.84 | 1.01 | 1.14 | 0.77 | 0.67 |
| 4.75 | 0.68 | 0.64 | 1.04 | 1.04 | 1.38 | 0.85 | 0.93 | 1.18 | 0.81 | 0.99 |
| 4.85 | 0.82 | 0.81 | 1.01 | 0.99 | 1.33 | 0.84 | 0.85 | 1.14 | 0.81 | 1.36 |
| 4.95 | 1.14 | 0.92 | 0.99 | 0.98 | 1.23 | 0.89 | 0.81 | 1.23 | 0.83 | 1.44 |
| 5.05 | 1.47 | 1.05 | 0.99 | 1.01 | 1.13 | 0.93 | 0.80 | 1.18 | 0.84 | 1.43 |
| 5.15 | 1.83 | 1.10 | 0.97 | 0.94 | 1.10 | 0.95 | 0.77 | 1.14 | 0.83 | 1.36 |
| 5.25 | 2.05 | 1.03 | 1.02 | 1.00 | 1.12 | 0.93 | 0.81 | 1.16 | 0.88 | 1.28 |
| 5.35 | 1.88 | 0.99 | 0.91 | 1.04 | 1.09 | 0.96 | 0.89 | 1.16 | 0.91 | 1.35 |
| 5.45 | 1.68 | 0.94 | 0.94 | 1.06 | 1.08 | 0.99 | 0.92 | 1.16 | 0.91 | 1.45 |
| 5.55 | 1.44 | 0.96 | 0.93 | 1.14 | 1.02 | 1.01 | 1.02 | 1.14 | 0.90 | 1.42 |
| 5.65 | 1.29 | 1.03 | 0.95 | 1.06 | 0.96 | 1.03 | 1.05 | 1.12 | 1.00 | 1.45 |
| 5.75 | 1.26 | 1.10 | 0.97 | 0.98 | 0.89 | 1.02 | 1.02 | 1.12 | 1.01 | 1.36 |
| 5.85 | 1.19 | 1.25 | 0.96 | 0.77 | 0.84 | 1.03 | 1.00 | 1.08 | 1.06 | 1.36 |

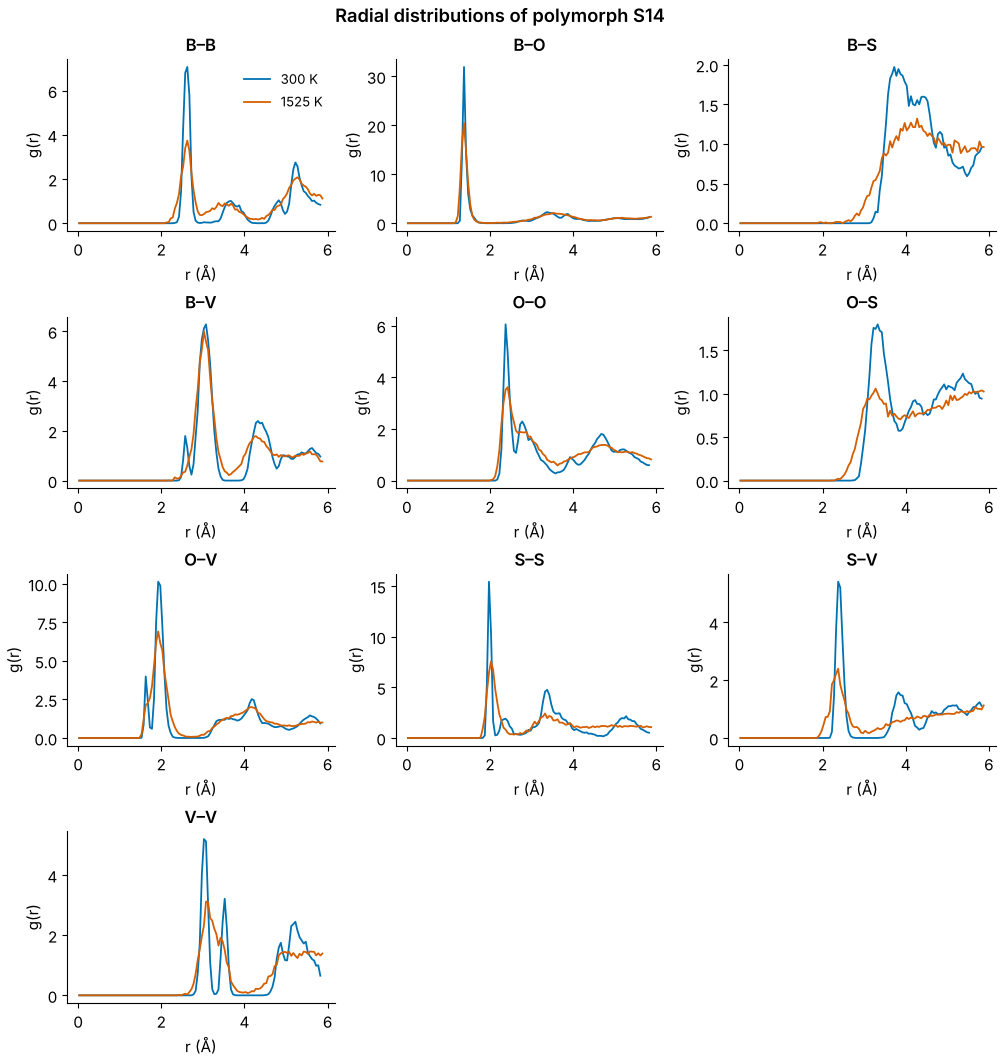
The radial distribution of each pair of elements in polymorph S14, at 300 and 1525 K.

The number of neighbours is the integral of 4πr²ρ g(r) out to the minimum after the first peak, on the finer steps. A peak under 0.8 doesn't count, and a pair is left out unless g(r), smoothed, then falls to under 1 and under 0.6 of the peak within the range gathered.

| T (K) | Pair | Peak (Å) | Height | Minimum (Å) | Of the second round the first | Of the first round the second |
| --- | --- | --- | --- | --- | --- | --- |
| 300 | B–B | 2.62 | 7.1 | 3.00 | 1.48 | 1.48 |
| 600 | B–B | 2.62 | 5.6 | 2.95 | 1.16 | 1.16 |
| 900 | B–B | 2.62 | 4.5 | 3.00 | 1.19 | 1.19 |
| 1225 | B–B | 2.62 | 3.8 | 3.00 | 1.20 | 1.20 |
| 1525 | B–B | 2.62 | 3.7 | 3.00 | 1.17 | 1.17 |
| 300 | B–O | 1.38 | 31.9 | 2.05 | 3.24 | 1.08 |
| 600 | B–O | 1.38 | 26.2 | 2.05 | 3.09 | 1.03 |
| 900 | B–O | 1.38 | 23.8 | 2.00 | 3.08 | 1.03 |
| 1225 | B–O | 1.38 | 21.5 | 1.95 | 3.06 | 1.02 |
| 1525 | B–O | 1.38 | 20.4 | 2.05 | 3.07 | 1.02 |
| 300 | B–S | 3.73 | 2.0 | 5.50 | 7.76 | 7.76 |
| 600 | B–S | 3.78 | 1.9 | 5.10 | 6.08 | 6.08 |
| 1225 | B–S | 4.03 | 1.5 | 5.55 | 7.33 | 7.33 |
| 300 | B–V | 3.08 | 6.3 | 3.70 | 3.50 | 3.50 |
| 600 | B–V | 3.03 | 7.0 | 3.75 | 3.50 | 3.50 |
| 900 | B–V | 3.03 | 6.6 | 3.75 | 3.50 | 3.50 |
| 1225 | B–V | 3.03 | 6.1 | 3.70 | 3.50 | 3.50 |
| 1525 | B–V | 3.03 | 6.0 | 3.65 | 3.52 | 3.52 |
| 900 | O–O | 2.38 | 4.2 | 3.70 | 7.97 | 7.97 |
| 1225 | O–O | 2.38 | 3.9 | 3.65 | 7.88 | 7.88 |
| 1525 | O–O | 2.43 | 3.6 | 3.65 | 8.04 | 8.04 |
| 300 | O–S | 3.33 | 1.8 | 3.90 | 1.92 | 5.75 |
| 600 | O–S | 3.28 | 1.7 | 3.85 | 1.73 | 5.20 |
| 900 | O–S | 3.33 | 1.4 | 3.85 | 1.64 | 4.93 |
| 300 | O–V | 1.93 | 10.1 | 2.65 | 1.50 | 4.50 |
| 600 | O–V | 1.93 | 8.9 | 2.65 | 1.50 | 4.50 |
| 900 | O–V | 1.93 | 7.8 | 2.75 | 1.50 | 4.50 |
| 1225 | O–V | 1.93 | 7.2 | 2.75 | 1.50 | 4.50 |
| 1525 | O–V | 1.93 | 6.9 | 2.75 | 1.50 | 4.51 |
| 300 | S–S | 1.98 | 15.4 | 2.20 | 1.01 | 1.01 |
| 600 | S–S | 1.98 | 12.0 | 2.75 | 1.51 | 1.51 |
| 900 | S–S | 1.98 | 10.7 | 2.80 | 1.54 | 1.54 |
| 1225 | S–S | 1.98 | 8.4 | 2.75 | 1.49 | 1.49 |
| 1525 | S–S | 2.02 | 7.6 | 2.60 | 1.34 | 1.34 |
| 300 | S–V | 2.38 | 5.4 | 2.95 | 1.00 | 1.00 |
| 600 | S–V | 2.38 | 4.4 | 3.15 | 1.00 | 1.00 |
| 900 | S–V | 2.38 | 3.7 | 3.15 | 1.00 | 1.00 |
| 1225 | S–V | 2.43 | 3.0 | 3.15 | 0.98 | 0.98 |
| 1525 | S–V | 2.38 | 2.4 | 3.10 | 0.86 | 0.86 |
| 300 | V–V | 3.03 | 5.2 | 3.30 | 1.50 | 1.50 |
| 600 | V–V | 3.08 | 4.3 | 3.35 | 1.51 | 1.51 |
| 1225 | V–V | 3.12 | 3.0 | 4.15 | 2.50 | 2.50 |
| 1525 | V–V | 3.08 | 3.1 | 4.05 | 2.53 | 2.53 |

### Vibrational spectra

Each element's spectrum is the power of the Fourier transform of its velocities, in overlapping windows of 4 ps, with the frequencies corrected for the time step. For comparison the 1152 harmonic modes of the same box were found at 0 K by finite displacements, up to 41.8 THz, and none is imaginary beyond 0.3i THz. The difference between the two is from expansion and anharmonic motion.

The spectrum of B in 1/THz, smoothed by a Gaussian of σ = 0.45 THz, up to 47.6 THz and without the empty rows:

| THz | Harmonic | 300 K | 600 K | 900 K | 1225 K | 1525 K |
| --- | --- | --- | --- | --- | --- | --- |
| 0.38 | 0.002 | 0.002 | 0.002 | 0.002 | 0.003 | 0.003 |
| 1.12 | 0.003 | 0.005 | 0.006 | 0.007 | 0.009 | 0.007 |
| 1.88 | 0.005 | 0.007 | 0.011 | 0.011 | 0.013 | 0.011 |
| 2.62 | 0.009 | 0.011 | 0.015 | 0.015 | 0.016 | 0.015 |
| 3.38 | 0.013 | 0.016 | 0.017 | 0.017 | 0.018 | 0.017 |
| 4.12 | 0.015 | 0.017 | 0.017 | 0.018 | 0.018 | 0.018 |
| 4.88 | 0.016 | 0.016 | 0.016 | 0.018 | 0.018 | 0.018 |
| 5.62 | 0.017 | 0.018 | 0.016 | 0.016 | 0.017 | 0.015 |
| 6.38 | 0.016 | 0.016 | 0.013 | 0.013 | 0.014 | 0.014 |
| 7.12 | 0.012 | 0.013 | 0.011 | 0.012 | 0.012 | 0.014 |
| 7.88 | 0.009 | 0.011 | 0.009 | 0.010 | 0.011 | 0.013 |
| 8.62 | 0.010 | 0.010 | 0.009 | 0.010 | 0.010 | 0.012 |
| 9.38 | 0.011 | 0.011 | 0.011 | 0.011 | 0.011 | 0.011 |
| 10.12 | 0.010 | 0.011 | 0.012 | 0.012 | 0.012 | 0.012 |
| 10.88 | 0.009 | 0.010 | 0.012 | 0.013 | 0.013 | 0.014 |
| 11.62 | 0.009 | 0.012 | 0.015 | 0.016 | 0.016 | 0.015 |
| 12.38 | 0.017 | 0.020 | 0.019 | 0.019 | 0.017 | 0.014 |
| 13.12 | 0.025 | 0.022 | 0.018 | 0.017 | 0.015 | 0.013 |
| 13.88 | 0.018 | 0.016 | 0.014 | 0.013 | 0.013 | 0.012 |
| 14.62 | 0.010 | 0.011 | 0.011 | 0.011 | 0.012 | 0.012 |
| 15.38 | 0.009 | 0.012 | 0.010 | 0.011 | 0.011 | 0.013 |
| 16.12 | 0.017 | 0.015 | 0.009 | 0.011 | 0.014 | 0.016 |
| 16.88 | 0.015 | 0.014 | 0.013 | 0.018 | 0.022 | 0.022 |
| 17.62 | 0.020 | 0.021 | 0.025 | 0.029 | 0.031 | 0.029 |
| 18.38 | 0.028 | 0.035 | 0.036 | 0.037 | 0.037 | 0.037 |
| 19.12 | 0.034 | 0.037 | 0.036 | 0.038 | 0.040 | 0.047 |
| 19.88 | 0.045 | 0.044 | 0.044 | 0.050 | 0.055 | 0.069 |
| 20.62 | 0.059 | 0.068 | 0.075 | 0.079 | 0.080 | 0.077 |
| 21.38 | 0.085 | 0.094 | 0.087 | 0.081 | 0.067 | 0.054 |
| 22.12 | 0.079 | 0.067 | 0.046 | 0.039 | 0.035 | 0.029 |
| 22.88 | 0.038 | 0.024 | 0.015 | 0.016 | 0.018 | 0.017 |
| 23.62 | 0.007 | 0.007 | 0.008 | 0.011 | 0.013 | 0.014 |
| 24.38 | 0.001 | 0.007 | 0.008 | 0.011 | 0.013 | 0.014 |
| 25.12 | 0.006 | 0.010 | 0.012 | 0.013 | 0.014 | 0.014 |
| 25.88 | 0.010 | 0.013 | 0.014 | 0.014 | 0.014 | 0.014 |
| 26.62 | 0.013 | 0.027 | 0.013 | 0.012 | 0.013 | 0.014 |
| 27.38 | 0.026 | 0.036 | 0.012 | 0.012 | 0.013 | 0.015 |
| 28.12 | 0.045 | 0.028 | 0.012 | 0.013 | 0.014 | 0.016 |
| 28.88 | 0.033 | 0.015 | 0.014 | 0.016 | 0.016 | 0.016 |
| 29.62 | 0.012 | 0.007 | 0.016 | 0.015 | 0.014 | 0.015 |
| 30.38 | 0.004 | 0.007 | 0.011 | 0.011 | 0.012 | 0.014 |
| 31.12 | 0.008 | 0.009 | 0.007 | 0.009 | 0.012 | 0.016 |
| 31.88 | 0.003 | 0.005 | 0.008 | 0.011 | 0.015 | 0.020 |
| 32.62 | 0.000 | 0.012 | 0.013 | 0.016 | 0.021 | 0.027 |
| 33.38 | 0.007 | 0.032 | 0.019 | 0.024 | 0.030 | 0.034 |
| 34.12 | 0.049 | 0.024 | 0.032 | 0.039 | 0.041 | 0.041 |
| 34.88 | 0.025 | 0.009 | 0.052 | 0.054 | 0.047 | 0.042 |
| 35.62 | 0.006 | 0.017 | 0.059 | 0.051 | 0.042 | 0.041 |
| 36.38 | 0.029 | 0.034 | 0.049 | 0.039 | 0.036 | 0.039 |
| 37.12 | 0.024 | 0.036 | 0.036 | 0.033 | 0.034 | 0.038 |
| 37.88 | 0.054 | 0.037 | 0.033 | 0.034 | 0.037 | 0.040 |
| 38.62 | 0.057 | 0.055 | 0.041 | 0.043 | 0.042 | 0.040 |
| 39.38 | 0.057 | 0.064 | 0.051 | 0.048 | 0.046 | 0.035 |
| 40.12 | 0.054 | 0.066 | 0.056 | 0.046 | 0.039 | 0.027 |
| 40.88 | 0.068 | 0.054 | 0.051 | 0.033 | 0.024 | 0.019 |
| 41.62 | 0.059 | 0.020 | 0.025 | 0.017 | 0.013 | 0.011 |
| 42.38 | 0.012 | 0.004 | 0.009 | 0.008 | 0.007 | 0.007 |
| 43.12 | 0.000 | 0.002 | 0.004 | 0.004 | 0.005 | 0.005 |
| 43.88 | 0.000 | 0.001 | 0.002 | 0.003 | 0.003 | 0.004 |
| 44.62 | 0.000 | 0.001 | 0.002 | 0.002 | 0.003 | 0.003 |
| 45.38 | 0.000 | 0.001 | 0.001 | 0.002 | 0.002 | 0.002 |
| 46.12 | 0.000 | 0.000 | 0.001 | 0.001 | 0.002 | 0.002 |
| 46.88 | 0.000 | 0.000 | 0.001 | 0.001 | 0.001 | 0.002 |
| 47.62 | 0.000 | 0.000 | 0.001 | 0.001 | 0.001 | 0.001 |

The spectrum of O in 1/THz, smoothed by a Gaussian of σ = 0.45 THz, up to 47.6 THz and without the empty rows:

| THz | Harmonic | 300 K | 600 K | 900 K | 1225 K | 1525 K |
| --- | --- | --- | --- | --- | --- | --- |
| 0.38 | 0.004 | 0.004 | 0.004 | 0.004 | 0.005 | 0.005 |
| 1.12 | 0.008 | 0.010 | 0.011 | 0.013 | 0.016 | 0.014 |
| 1.88 | 0.018 | 0.018 | 0.023 | 0.025 | 0.027 | 0.025 |
| 2.62 | 0.032 | 0.031 | 0.037 | 0.037 | 0.039 | 0.036 |
| 3.38 | 0.041 | 0.046 | 0.049 | 0.049 | 0.051 | 0.046 |
| 4.12 | 0.044 | 0.050 | 0.055 | 0.054 | 0.057 | 0.054 |
| 4.88 | 0.052 | 0.051 | 0.055 | 0.056 | 0.057 | 0.056 |
| 5.62 | 0.059 | 0.059 | 0.055 | 0.055 | 0.056 | 0.052 |
| 6.38 | 0.059 | 0.057 | 0.050 | 0.051 | 0.051 | 0.052 |
| 7.12 | 0.046 | 0.048 | 0.047 | 0.048 | 0.048 | 0.053 |
| 7.88 | 0.039 | 0.044 | 0.042 | 0.044 | 0.044 | 0.053 |
| 8.62 | 0.038 | 0.038 | 0.041 | 0.046 | 0.045 | 0.052 |
| 9.38 | 0.049 | 0.046 | 0.047 | 0.050 | 0.048 | 0.048 |
| 10.12 | 0.044 | 0.046 | 0.046 | 0.045 | 0.045 | 0.044 |
| 10.88 | 0.035 | 0.038 | 0.041 | 0.042 | 0.044 | 0.042 |
| 11.62 | 0.028 | 0.035 | 0.040 | 0.042 | 0.043 | 0.040 |
| 12.38 | 0.041 | 0.044 | 0.042 | 0.042 | 0.040 | 0.036 |
| 13.12 | 0.047 | 0.042 | 0.038 | 0.036 | 0.034 | 0.032 |
| 13.88 | 0.034 | 0.034 | 0.031 | 0.030 | 0.030 | 0.030 |
| 14.62 | 0.024 | 0.027 | 0.030 | 0.029 | 0.028 | 0.029 |
| 15.38 | 0.028 | 0.031 | 0.030 | 0.028 | 0.026 | 0.027 |
| 16.12 | 0.039 | 0.031 | 0.022 | 0.022 | 0.024 | 0.028 |
| 16.88 | 0.018 | 0.019 | 0.019 | 0.023 | 0.027 | 0.030 |
| 17.62 | 0.016 | 0.021 | 0.028 | 0.032 | 0.035 | 0.034 |
| 18.38 | 0.029 | 0.036 | 0.040 | 0.041 | 0.041 | 0.038 |
| 19.12 | 0.042 | 0.040 | 0.041 | 0.038 | 0.036 | 0.034 |
| 19.88 | 0.039 | 0.036 | 0.031 | 0.028 | 0.026 | 0.028 |
| 20.62 | 0.032 | 0.029 | 0.026 | 0.025 | 0.024 | 0.026 |
| 21.38 | 0.034 | 0.030 | 0.027 | 0.024 | 0.022 | 0.021 |
| 22.12 | 0.037 | 0.024 | 0.017 | 0.015 | 0.015 | 0.015 |
| 22.88 | 0.022 | 0.011 | 0.009 | 0.010 | 0.011 | 0.012 |
| 23.62 | 0.004 | 0.006 | 0.007 | 0.010 | 0.011 | 0.012 |
| 24.38 | 0.001 | 0.011 | 0.011 | 0.013 | 0.014 | 0.015 |
| 25.12 | 0.011 | 0.018 | 0.019 | 0.018 | 0.018 | 0.017 |
| 25.88 | 0.018 | 0.018 | 0.023 | 0.019 | 0.017 | 0.016 |
| 26.62 | 0.020 | 0.023 | 0.017 | 0.014 | 0.013 | 0.014 |
| 27.38 | 0.020 | 0.022 | 0.012 | 0.011 | 0.011 | 0.013 |
| 28.12 | 0.020 | 0.018 | 0.010 | 0.011 | 0.012 | 0.014 |
| 28.88 | 0.016 | 0.013 | 0.014 | 0.016 | 0.014 | 0.014 |
| 29.62 | 0.012 | 0.006 | 0.019 | 0.016 | 0.012 | 0.011 |
| 30.38 | 0.009 | 0.011 | 0.013 | 0.010 | 0.008 | 0.007 |
| 31.12 | 0.021 | 0.015 | 0.005 | 0.005 | 0.005 | 0.006 |
| 31.88 | 0.008 | 0.005 | 0.003 | 0.004 | 0.004 | 0.006 |
| 32.62 | 0.000 | 0.002 | 0.003 | 0.003 | 0.004 | 0.006 |
| 33.38 | 0.001 | 0.004 | 0.003 | 0.004 | 0.006 | 0.007 |
| 34.12 | 0.006 | 0.003 | 0.005 | 0.007 | 0.007 | 0.008 |
| 34.88 | 0.003 | 0.002 | 0.009 | 0.009 | 0.008 | 0.008 |
| 35.62 | 0.002 | 0.006 | 0.011 | 0.009 | 0.008 | 0.008 |
| 36.38 | 0.013 | 0.012 | 0.009 | 0.007 | 0.007 | 0.007 |
| 37.12 | 0.007 | 0.007 | 0.006 | 0.006 | 0.007 | 0.007 |
| 37.88 | 0.008 | 0.006 | 0.006 | 0.007 | 0.008 | 0.008 |
| 38.62 | 0.009 | 0.010 | 0.009 | 0.009 | 0.008 | 0.008 |
| 39.38 | 0.011 | 0.012 | 0.011 | 0.010 | 0.009 | 0.007 |
| 40.12 | 0.010 | 0.010 | 0.011 | 0.008 | 0.007 | 0.005 |
| 40.88 | 0.010 | 0.008 | 0.009 | 0.006 | 0.004 | 0.004 |
| 41.62 | 0.010 | 0.003 | 0.004 | 0.003 | 0.003 | 0.002 |
| 42.38 | 0.002 | 0.001 | 0.002 | 0.002 | 0.002 | 0.002 |
| 43.12 | 0.000 | 0.000 | 0.001 | 0.001 | 0.001 | 0.001 |
| 43.88 | 0.000 | 0.000 | 0.001 | 0.001 | 0.001 | 0.001 |
| 44.62 | 0.000 | 0.000 | 0.000 | 0.001 | 0.001 | 0.001 |
| 45.38 | 0.000 | 0.000 | 0.000 | 0.000 | 0.000 | 0.001 |
| 46.12 | 0.000 | 0.000 | 0.000 | 0.000 | 0.000 | 0.001 |

The spectrum of S in 1/THz, smoothed by a Gaussian of σ = 0.45 THz, up to 47.6 THz and without the empty rows:

| THz | Harmonic | 300 K | 600 K | 900 K | 1225 K | 1525 K |
| --- | --- | --- | --- | --- | --- | --- |
| 0.38 | 0.009 | 0.008 | 0.007 | 0.009 | 0.021 | 0.047 |
| 1.12 | 0.043 | 0.049 | 0.046 | 0.056 | 0.084 | 0.108 |
| 1.88 | 0.129 | 0.145 | 0.156 | 0.157 | 0.157 | 0.140 |
| 2.62 | 0.157 | 0.141 | 0.155 | 0.143 | 0.132 | 0.120 |
| 3.38 | 0.085 | 0.084 | 0.078 | 0.076 | 0.083 | 0.093 |
| 4.12 | 0.052 | 0.060 | 0.052 | 0.055 | 0.068 | 0.082 |
| 4.88 | 0.048 | 0.046 | 0.044 | 0.053 | 0.068 | 0.075 |
| 5.62 | 0.042 | 0.045 | 0.053 | 0.064 | 0.075 | 0.069 |
| 6.38 | 0.066 | 0.068 | 0.081 | 0.083 | 0.083 | 0.066 |
| 7.12 | 0.130 | 0.113 | 0.115 | 0.107 | 0.091 | 0.065 |
| 7.88 | 0.154 | 0.150 | 0.148 | 0.127 | 0.092 | 0.057 |
| 8.62 | 0.092 | 0.091 | 0.082 | 0.068 | 0.057 | 0.041 |
| 9.38 | 0.035 | 0.040 | 0.039 | 0.038 | 0.038 | 0.032 |
| 10.12 | 0.029 | 0.032 | 0.028 | 0.025 | 0.025 | 0.027 |
| 10.88 | 0.021 | 0.020 | 0.016 | 0.014 | 0.016 | 0.025 |
| 11.62 | 0.009 | 0.009 | 0.008 | 0.009 | 0.011 | 0.025 |
| 12.38 | 0.004 | 0.005 | 0.005 | 0.006 | 0.009 | 0.027 |
| 13.12 | 0.003 | 0.003 | 0.003 | 0.004 | 0.009 | 0.030 |
| 13.88 | 0.001 | 0.002 | 0.003 | 0.004 | 0.010 | 0.034 |
| 14.62 | 0.000 | 0.002 | 0.003 | 0.005 | 0.013 | 0.035 |
| 15.38 | 0.000 | 0.002 | 0.004 | 0.008 | 0.019 | 0.032 |
| 16.12 | 0.003 | 0.013 | 0.013 | 0.033 | 0.039 | 0.032 |
| 16.88 | 0.041 | 0.065 | 0.061 | 0.091 | 0.066 | 0.027 |
| 17.62 | 0.095 | 0.092 | 0.087 | 0.068 | 0.041 | 0.014 |
| 18.38 | 0.060 | 0.040 | 0.030 | 0.018 | 0.012 | 0.006 |
| 19.12 | 0.017 | 0.005 | 0.006 | 0.005 | 0.004 | 0.003 |
| 19.88 | 0.001 | 0.001 | 0.002 | 0.002 | 0.002 | 0.002 |
| 20.62 | 0.001 | 0.001 | 0.001 | 0.001 | 0.001 | 0.002 |
| 21.38 | 0.001 | 0.001 | 0.001 | 0.001 | 0.001 | 0.001 |
| 22.12 | 0.000 | 0.000 | 0.000 | 0.001 | 0.001 | 0.001 |
| 22.88 | 0.000 | 0.000 | 0.000 | 0.000 | 0.000 | 0.001 |
| 23.62 | 0.000 | 0.000 | 0.000 | 0.000 | 0.000 | 0.001 |
| 24.38 | 0.000 | 0.000 | 0.000 | 0.000 | 0.000 | 0.001 |
| 25.12 | 0.000 | 0.000 | 0.000 | 0.000 | 0.000 | 0.001 |
| 25.88 | 0.000 | 0.000 | 0.000 | 0.000 | 0.000 | 0.001 |
| 26.62 | 0.000 | 0.000 | 0.000 | 0.000 | 0.000 | 0.001 |
| 33.38 | 0.000 | 0.000 | 0.000 | 0.001 | 0.000 | 0.000 |
| 34.12 | 0.000 | 0.000 | 0.000 | 0.001 | 0.000 | 0.000 |

The spectrum of V in 1/THz, smoothed by a Gaussian of σ = 0.45 THz, up to 47.6 THz and without the empty rows:

| THz | Harmonic | 300 K | 600 K | 900 K | 1225 K | 1525 K |
| --- | --- | --- | --- | --- | --- | --- |
| 0.38 | 0.010 | 0.010 | 0.007 | 0.007 | 0.012 | 0.013 |
| 1.12 | 0.019 | 0.023 | 0.023 | 0.024 | 0.031 | 0.030 |
| 1.88 | 0.036 | 0.037 | 0.042 | 0.042 | 0.045 | 0.051 |
| 2.62 | 0.051 | 0.050 | 0.056 | 0.055 | 0.060 | 0.069 |
| 3.38 | 0.061 | 0.062 | 0.063 | 0.066 | 0.070 | 0.077 |
| 4.12 | 0.062 | 0.065 | 0.068 | 0.069 | 0.073 | 0.082 |
| 4.88 | 0.060 | 0.059 | 0.065 | 0.067 | 0.072 | 0.083 |
| 5.62 | 0.062 | 0.063 | 0.066 | 0.069 | 0.076 | 0.080 |
| 6.38 | 0.069 | 0.067 | 0.071 | 0.074 | 0.082 | 0.082 |
| 7.12 | 0.068 | 0.072 | 0.075 | 0.078 | 0.081 | 0.082 |
| 7.88 | 0.066 | 0.074 | 0.072 | 0.077 | 0.076 | 0.079 |
| 8.62 | 0.062 | 0.073 | 0.076 | 0.082 | 0.081 | 0.079 |
| 9.38 | 0.070 | 0.089 | 0.089 | 0.090 | 0.087 | 0.074 |
| 10.12 | 0.093 | 0.103 | 0.092 | 0.087 | 0.079 | 0.066 |
| 10.88 | 0.092 | 0.090 | 0.080 | 0.075 | 0.067 | 0.059 |
| 11.62 | 0.069 | 0.069 | 0.067 | 0.067 | 0.058 | 0.052 |
| 12.38 | 0.085 | 0.063 | 0.061 | 0.059 | 0.049 | 0.043 |
| 13.12 | 0.075 | 0.050 | 0.049 | 0.043 | 0.037 | 0.032 |
| 13.88 | 0.041 | 0.033 | 0.032 | 0.028 | 0.026 | 0.024 |
| 14.62 | 0.020 | 0.019 | 0.020 | 0.019 | 0.019 | 0.019 |
| 15.38 | 0.010 | 0.014 | 0.015 | 0.014 | 0.014 | 0.015 |
| 16.12 | 0.014 | 0.013 | 0.011 | 0.011 | 0.012 | 0.015 |
| 16.88 | 0.010 | 0.009 | 0.009 | 0.011 | 0.013 | 0.015 |
| 17.62 | 0.008 | 0.009 | 0.012 | 0.014 | 0.014 | 0.014 |
| 18.38 | 0.010 | 0.013 | 0.016 | 0.016 | 0.014 | 0.013 |
| 19.12 | 0.013 | 0.014 | 0.015 | 0.013 | 0.012 | 0.011 |
| 19.88 | 0.013 | 0.012 | 0.011 | 0.010 | 0.009 | 0.008 |
| 20.62 | 0.010 | 0.008 | 0.007 | 0.007 | 0.007 | 0.007 |
| 21.38 | 0.010 | 0.006 | 0.006 | 0.006 | 0.006 | 0.006 |
| 22.12 | 0.012 | 0.006 | 0.005 | 0.005 | 0.005 | 0.005 |
| 22.88 | 0.008 | 0.004 | 0.004 | 0.004 | 0.004 | 0.005 |
| 23.62 | 0.002 | 0.004 | 0.003 | 0.004 | 0.004 | 0.005 |
| 24.38 | 0.000 | 0.005 | 0.004 | 0.004 | 0.004 | 0.005 |
| 25.12 | 0.001 | 0.006 | 0.005 | 0.005 | 0.005 | 0.005 |
| 25.88 | 0.002 | 0.005 | 0.007 | 0.006 | 0.005 | 0.005 |
| 26.62 | 0.002 | 0.005 | 0.006 | 0.005 | 0.004 | 0.004 |
| 27.38 | 0.002 | 0.006 | 0.005 | 0.004 | 0.003 | 0.003 |
| 28.12 | 0.005 | 0.010 | 0.004 | 0.003 | 0.003 | 0.003 |
| 28.88 | 0.008 | 0.008 | 0.002 | 0.002 | 0.002 | 0.002 |
| 29.62 | 0.008 | 0.002 | 0.002 | 0.002 | 0.002 | 0.002 |
| 30.38 | 0.004 | 0.001 | 0.001 | 0.001 | 0.001 | 0.001 |
| 31.12 | 0.000 | 0.001 | 0.001 | 0.001 | 0.001 | 0.001 |
| 31.88 | 0.000 | 0.000 | 0.001 | 0.001 | 0.001 | 0.001 |
| 32.62 | 0.000 | 0.000 | 0.000 | 0.001 | 0.001 | 0.001 |
| 33.38 | 0.000 | 0.000 | 0.000 | 0.001 | 0.001 | 0.001 |
| 34.12 | 0.000 | 0.000 | 0.000 | 0.001 | 0.001 | 0.001 |
| 34.88 | 0.000 | 0.000 | 0.000 | 0.001 | 0.001 | 0.001 |
| 35.62 | 0.000 | 0.000 | 0.000 | 0.000 | 0.000 | 0.001 |

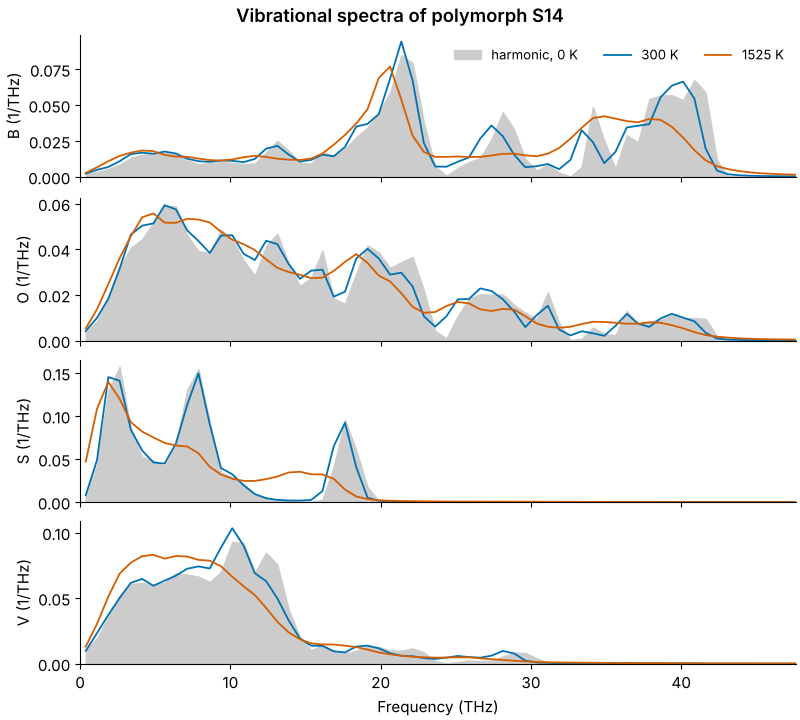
Each element's vibrational spectrum in polymorph S14, from its velocities at 300 and 1525 K, over the harmonic spectrum of the same box at 0 K (grey). Each curve has an area of 1.

Each element's mean frequency is the first moment of its spectrum before smoothing, from 0.2 THz to a quarter above the highest harmonic mode. Broad tails count in it, so it can rise while the peaks fall. The table has it in THz, with the error from the scatter between parts of the run, and its change from the harmonic one.

| Element | Harmonic | 300 K | 600 K | 900 K | 1225 K | 1525 K |
| --- | --- | --- | --- | --- | --- | --- |
| B | 26.05 | 25.25 ± 0.20 (−3.1%) | 25.76 ± 0.08 (−1.1%) | 25.14 ± 0.21 (−3.5%) | 24.73 ± 0.14 (−5.1%) | 24.72 ± 0.10 (−5.1%) |
| O | 15.35 | 14.92 ± 0.19 (−2.8%) | 14.82 ± 0.08 (−3.5%) | 14.52 ± 0.07 (−5.4%) | 14.21 ± 0.14 (−7.5%) | 14.38 ± 0.08 (−6.4%) |
| S | 7.53 | 7.48 ± 0.05 (−0.6%) | 7.31 ± 0.13 (−2.9%) | 7.41 ± 0.09 (−1.6%) | 6.91 ± 0.06 (−8.2%) | 6.70 ± 0.10 (−11.0%) |
| V | 9.74 | 9.61 ± 0.08 (−1.4%) | 9.40 ± 0.09 (−3.5%) | 9.27 ± 0.02 (−4.8%) | 8.93 ± 0.07 (−8.4%) | 8.70 ± 0.03 (−10.7%) |

In the heating the potential warned, for 78% of the configurations, that its answers are less reliable.

In the runs beside the melt the potential warned, for 21% of the configurations, that its answers are less reliable.

In the runs at fixed temperatures the potential warned, for 90% of the configurations, that its answers are less reliable.

## The melt of VBSO3

Classical molecular dynamics of the melt in a learned interatomic potential, with diffusion from mean squared displacements and viscosity from the Green–Kubo relation. A melt has no memory of a polymorph, so this holds for the composition. The box holds 384 atoms for 82 ps, so the melt cannot part into two liquids or lose a gas as a real one might, and diffusion in so small a box is somewhat too slow. The nuclei are classical, and the potential has no explicit electrons.

A box of 384 atoms was melted at 2240 K and drawn out into a cube. Copies were run at 1.05, 1.2 and 1.35 times 1650 K, from which a slab of polymorph S14 showed signs of melting beside its melt in the runs on the crystal. The melting point may lie well below that. Each settled for 12 ps and was measured for 20 ps at zero pressure, and then ran for 50 ps at its mean volume with a weak thermostat. The time step was 2 fs.

A run is left out if it swelled to over 2.5 times the volume of the crystal at rest, as when something boils off, or if its volume drifted steadily by over 6% from the first three tenths of the measured stretch to the last three. So is any run hotter than one that swelled.

| T (K) | Volume over the crystal's | Drift (%) | Kept |
| --- | --- | --- | --- |
| 1730 | 1.45 ± 0.02 | 1.8 | yes |
| 1980 | 1.42 ± 0.02 | -0.5 | yes |
| 2230 | 1.45 ± 0.05 | 10.0 | no |

### Density and heat capacity

The enthalpy is measured from the crystal at rest, whose volume is 13.61 Å³ per atom. Errors are from five blocks, and are doubled, since a melt's blocks are correlated. The density is 1.66054 × 23.635/V, where 23.635 is the mean atomic mass.

| T set (K) | T found (K) | Enthalpy (meV/atom) | V (Å³/atom) | Density (g/cm³) |
| --- | --- | --- | --- | --- |
| 1730 | 1744 | 613.2 ± 7.7 | 19.74 ± 0.31 | 1.988 ± 0.031 |
| 1980 | 1972 | 687.9 ± 8.0 | 19.35 ± 0.27 | 2.028 ± 0.029 |

A melt that is still settling, or boiling, shows a drift. These are successive tenths of each measured stretch, as the enthalpy and V.

| Tenth | 1730 K | 1980 K |
| --- | --- | --- |
| 1 | 608.6, 19.38 | 682.6, 19.18 |
| 2 | 622.3, 19.56 | 681.1, 19.17 |
| 3 | 608.3, 19.48 | 681.8, 19.53 |
| 4 | 602.7, 19.58 | 681.1, 19.26 |
| 5 | 611.0, 19.63 | 667.2, 19.30 |
| 6 | 622.2, 20.13 | 694.5, 19.33 |
| 7 | 625.1, 20.18 | 706.0, 20.14 |
| 8 | 624.2, 20.41 | 691.3, 19.55 |
| 9 | 603.6, 19.71 | 698.7, 18.71 |
| 10 | 603.7, 19.36 | 694.7, 19.36 |

A straight line's slope is Σ (T − T̄) y / Σ (T − T̄)², with the temperatures found, and its error is from the points' errors or their scatter, whichever is larger. With y = ln V the expansion is -2.27/25992 = -87 ± 93 × 10⁻⁶/K, and with y the enthalpy the heat capacity is 8519/25992 = 0.3277 meV/K per atom, or 3.80 ± 0.57 k.

### Structure

g(r) is the density of one element's atoms at a distance r from another's, over their mean density. It was gathered in steps of 0.05 Å, and is printed in steps of 0.1 Å from the first that isn't empty.

At 1730 K:

| r (Å) | B–B | B–O | B–S | B–V | O–O | O–S | O–V | S–S | S–V | V–V |
| --- | --- | --- | --- | --- | --- | --- | --- | --- | --- | --- |
| 1.15 | 0 | 0.19 | 0 | 0 | 0 | 0 | 0 | 0 | 0 | 0 |
| 1.25 | 0 | 6.94 | 0 | 0 | 0 | 0 | 0 | 0 | 0 | 0 |
| 1.35 | 0 | 23.75 | 0 | 0 | 0 | 0.10 | 0 | 0 | 0 | 0 |
| 1.45 | 0 | 14.06 | 0 | 0 | 0 | 0.31 | 0.12 | 0 | 0 | 0 |
| 1.55 | 0 | 3.11 | 0 | 0 | 0 | 0.07 | 1.94 | 0 | 0 | 0 |
| 1.65 | 0 | 0.44 | 0.04 | 0 | 0 | 0.01 | 4.30 | 0 | 0 | 0 |
| 1.75 | 0 | 0.07 | 0.16 | 0 | 0 | 0.02 | 6.36 | 0.07 | 0 | 0 |
| 1.85 | 0.01 | 0.04 | 0.25 | 0 | 0 | 0 | 6.22 | 1.25 | 0.04 | 0 |
| 1.95 | 0.06 | 0.04 | 0.17 | 0 | 0 | 0 | 4.53 | 4.68 | 0.68 | 0 |
| 2.05 | 0.14 | 0.02 | 0.11 | 0 | 0.09 | 0 | 2.78 | 5.23 | 1.98 | 0 |
| 2.15 | 0.68 | 0.04 | 0.05 | 0.03 | 0.55 | 0 | 1.40 | 3.53 | 3.33 | 0 |
| 2.25 | 2.29 | 0.05 | 0.01 | 0.12 | 2.11 | 0.01 | 0.80 | 1.60 | 4.22 | 0.01 |
| 2.35 | 4.54 | 0.09 | 0.02 | 0.31 | 3.70 | 0.04 | 0.44 | 0.63 | 4.01 | 0.02 |
| 2.45 | 6.04 | 0.16 | 0.01 | 0.54 | 3.48 | 0.08 | 0.26 | 0.27 | 3.11 | 0.10 |
| 2.55 | 6.27 | 0.26 | 0.04 | 0.85 | 2.25 | 0.18 | 0.25 | 0.22 | 1.89 | 0.29 |
| 2.65 | 4.30 | 0.44 | 0.05 | 1.07 | 1.60 | 0.35 | 0.19 | 0.27 | 1.16 | 0.54 |
| 2.75 | 1.76 | 0.66 | 0.08 | 1.60 | 1.54 | 0.62 | 0.22 | 0.39 | 0.77 | 0.88 |
| 2.85 | 0.59 | 0.82 | 0.15 | 2.33 | 1.52 | 0.85 | 0.25 | 0.54 | 0.56 | 1.17 |
| 2.95 | 0.31 | 0.98 | 0.21 | 2.78 | 1.52 | 1.13 | 0.28 | 0.85 | 0.45 | 1.51 |
| 3.05 | 0.27 | 1.10 | 0.26 | 2.76 | 1.36 | 1.27 | 0.36 | 1.12 | 0.41 | 1.68 |
| 3.15 | 0.32 | 1.23 | 0.37 | 2.08 | 1.19 | 1.36 | 0.45 | 1.31 | 0.43 | 2.05 |
| 3.25 | 0.43 | 1.33 | 0.44 | 1.24 | 1.04 | 1.36 | 0.57 | 1.53 | 0.51 | 2.08 |
| 3.35 | 0.62 | 1.52 | 0.54 | 0.72 | 0.91 | 1.28 | 0.68 | 1.69 | 0.54 | 2.29 |
| 3.45 | 0.64 | 1.75 | 0.61 | 0.51 | 0.83 | 1.15 | 0.82 | 1.73 | 0.59 | 2.40 |
| 3.55 | 0.81 | 1.96 | 0.74 | 0.39 | 0.79 | 1.08 | 0.94 | 1.62 | 0.68 | 2.01 |
| 3.65 | 0.82 | 1.99 | 0.76 | 0.42 | 0.79 | 0.95 | 1.03 | 1.61 | 0.71 | 1.72 |
| 3.75 | 0.92 | 1.72 | 0.86 | 0.45 | 0.77 | 0.89 | 1.19 | 1.40 | 0.77 | 1.16 |
| 3.85 | 0.97 | 1.40 | 0.90 | 0.47 | 0.80 | 0.86 | 1.30 | 1.30 | 0.86 | 0.95 |
| 3.95 | 1.14 | 1.19 | 0.94 | 0.56 | 0.84 | 0.82 | 1.34 | 1.15 | 0.87 | 0.78 |
| 4.05 | 1.21 | 1.13 | 1.01 | 0.59 | 0.91 | 0.79 | 1.49 | 1.13 | 0.92 | 0.70 |
| 4.15 | 1.24 | 1.10 | 1.00 | 0.67 | 0.95 | 0.77 | 1.44 | 1.07 | 1.00 | 0.65 |
| 4.25 | 1.30 | 1.02 | 1.06 | 0.78 | 1.00 | 0.78 | 1.36 | 1.09 | 1.02 | 0.71 |
| 4.35 | 1.42 | 0.99 | 1.01 | 0.84 | 1.07 | 0.79 | 1.28 | 1.01 | 1.08 | 0.70 |
| 4.45 | 1.49 | 0.93 | 1.04 | 0.92 | 1.15 | 0.82 | 1.14 | 1.01 | 1.08 | 0.64 |
| 4.55 | 1.48 | 0.91 | 0.99 | 0.99 | 1.19 | 0.81 | 1.08 | 1.04 | 1.09 | 0.77 |
| 4.65 | 1.58 | 0.87 | 0.96 | 1.04 | 1.20 | 0.83 | 1.03 | 1.07 | 1.17 | 0.77 |
| 4.75 | 1.42 | 0.89 | 0.90 | 1.14 | 1.18 | 0.86 | 0.99 | 1.06 | 1.16 | 0.78 |
| 4.85 | 1.41 | 0.91 | 0.85 | 1.17 | 1.17 | 0.90 | 0.93 | 1.03 | 1.17 | 0.85 |
| 4.95 | 1.30 | 0.94 | 0.83 | 1.20 | 1.10 | 0.91 | 0.95 | 1.03 | 1.19 | 0.95 |
| 5.05 | 1.17 | 1.00 | 0.80 | 1.19 | 1.12 | 0.93 | 0.89 | 1.02 | 1.10 | 0.97 |
| 5.15 | 1.02 | 1.00 | 0.84 | 1.20 | 1.10 | 0.96 | 0.89 | 1.01 | 1.05 | 1.03 |
| 5.25 | 1.01 | 1.00 | 0.83 | 1.20 | 1.08 | 1.00 | 0.89 | 0.98 | 1.02 | 1.10 |
| 5.35 | 0.89 | 1.06 | 0.87 | 1.18 | 1.09 | 0.99 | 0.89 | 1.01 | 1.05 | 1.10 |
| 5.45 | 0.94 | 1.08 | 0.86 | 1.08 | 1.04 | 1.03 | 0.90 | 1.03 | 1.01 | 1.14 |
| 5.55 | 0.99 | 1.09 | 0.84 | 1.07 | 1.01 | 1.02 | 0.91 | 1.00 | 0.98 | 1.20 |
| 5.65 | 0.90 | 1.11 | 0.90 | 1.00 | 1.01 | 1.02 | 0.94 | 1.06 | 0.99 | 1.17 |
| 5.75 | 0.96 | 1.10 | 0.89 | 0.99 | 0.99 | 1.01 | 0.96 | 1.02 | 0.94 | 1.11 |
| 5.85 | 1.02 | 1.14 | 0.91 | 0.96 | 0.96 | 1.02 | 1.00 | 1.03 | 0.97 | 1.14 |
| 5.95 | 0.96 | 1.13 | 0.95 | 0.95 | 0.96 | 1.00 | 1.00 | 1.04 | 0.92 | 1.20 |

At 1980 K:

| r (Å) | B–B | B–O | B–S | B–V | O–O | O–S | O–V | S–S | S–V | V–V |
| --- | --- | --- | --- | --- | --- | --- | --- | --- | --- | --- |
| 1.15 | 0 | 0.31 | 0 | 0 | 0 | 0 | 0 | 0 | 0 | 0 |
| 1.25 | 0 | 7.60 | 0 | 0 | 0 | 0 | 0 | 0 | 0 | 0 |
| 1.35 | 0 | 21.72 | 0 | 0 | 0 | 0 | 0 | 0 | 0 | 0 |
| 1.45 | 0 | 13.49 | 0 | 0 | 0 | 0.03 | 0.23 | 0 | 0 | 0 |
| 1.55 | 0 | 3.49 | 0 | 0 | 0 | 0.06 | 2.36 | 0 | 0 | 0 |
| 1.65 | 0.02 | 0.65 | 0.03 | 0 | 0 | 0.03 | 4.54 | 0 | 0 | 0 |
| 1.75 | 0.07 | 0.15 | 0.11 | 0 | 0 | 0 | 5.75 | 0.19 | 0 | 0 |
| 1.85 | 0.09 | 0.06 | 0.17 | 0 | 0 | 0.01 | 5.55 | 1.59 | 0.05 | 0 |
| 1.95 | 0.19 | 0.03 | 0.15 | 0 | 0 | 0 | 4.14 | 4.46 | 0.65 | 0 |
| 2.05 | 0.25 | 0.03 | 0.08 | 0 | 0.10 | 0 | 2.54 | 5.07 | 1.83 | 0 |
| 2.15 | 1.13 | 0.04 | 0.02 | 0.02 | 0.63 | 0.01 | 1.47 | 3.25 | 3.11 | 0 |
| 2.25 | 2.92 | 0.07 | 0.02 | 0.14 | 2.08 | 0.02 | 0.82 | 1.71 | 4.14 | 0 |
| 2.35 | 5.61 | 0.10 | 0.04 | 0.26 | 3.38 | 0.04 | 0.49 | 0.75 | 3.88 | 0.04 |
| 2.45 | 6.62 | 0.19 | 0.04 | 0.52 | 3.35 | 0.12 | 0.29 | 0.38 | 2.93 | 0.14 |
| 2.55 | 5.57 | 0.35 | 0.04 | 0.75 | 2.33 | 0.24 | 0.27 | 0.30 | 2.08 | 0.33 |
| 2.65 | 3.69 | 0.54 | 0.06 | 1.08 | 1.70 | 0.38 | 0.23 | 0.33 | 1.32 | 0.49 |
| 2.75 | 1.69 | 0.77 | 0.11 | 1.53 | 1.52 | 0.63 | 0.24 | 0.50 | 0.92 | 0.88 |
| 2.85 | 0.52 | 0.89 | 0.14 | 1.94 | 1.50 | 0.87 | 0.26 | 0.60 | 0.64 | 1.25 |
| 2.95 | 0.26 | 0.92 | 0.21 | 2.35 | 1.44 | 1.09 | 0.31 | 0.93 | 0.48 | 1.35 |
| 3.05 | 0.23 | 1.05 | 0.31 | 2.35 | 1.29 | 1.20 | 0.37 | 1.23 | 0.50 | 1.74 |
| 3.15 | 0.24 | 1.10 | 0.33 | 1.90 | 1.15 | 1.28 | 0.46 | 1.56 | 0.43 | 1.88 |
| 3.25 | 0.39 | 1.24 | 0.43 | 1.21 | 0.98 | 1.27 | 0.58 | 1.70 | 0.53 | 2.04 |
| 3.35 | 0.43 | 1.42 | 0.49 | 0.68 | 0.92 | 1.17 | 0.66 | 1.86 | 0.60 | 2.30 |
| 3.45 | 0.48 | 1.69 | 0.62 | 0.51 | 0.85 | 1.10 | 0.77 | 1.83 | 0.62 | 2.22 |
| 3.55 | 0.61 | 2.00 | 0.62 | 0.42 | 0.79 | 1.01 | 0.87 | 1.75 | 0.75 | 2.04 |
| 3.65 | 0.71 | 1.97 | 0.74 | 0.45 | 0.77 | 0.95 | 1.00 | 1.64 | 0.81 | 1.55 |
| 3.75 | 0.79 | 1.66 | 0.78 | 0.46 | 0.78 | 0.91 | 1.14 | 1.56 | 0.83 | 1.20 |
| 3.85 | 0.90 | 1.36 | 0.88 | 0.52 | 0.82 | 0.84 | 1.22 | 1.41 | 0.86 | 0.95 |
| 3.95 | 0.99 | 1.13 | 0.95 | 0.59 | 0.86 | 0.81 | 1.33 | 1.30 | 0.97 | 0.78 |
| 4.05 | 1.17 | 1.10 | 0.98 | 0.61 | 0.93 | 0.76 | 1.38 | 1.19 | 0.96 | 0.72 |
| 4.15 | 1.29 | 1.04 | 0.96 | 0.74 | 0.98 | 0.78 | 1.32 | 1.10 | 1.01 | 0.69 |
| 4.25 | 1.32 | 0.96 | 0.97 | 0.79 | 1.01 | 0.79 | 1.28 | 1.14 | 1.02 | 0.68 |
| 4.35 | 1.37 | 0.93 | 0.93 | 0.86 | 1.05 | 0.80 | 1.21 | 1.16 | 1.09 | 0.67 |
| 4.45 | 1.45 | 0.91 | 0.93 | 0.89 | 1.10 | 0.81 | 1.11 | 1.06 | 1.16 | 0.68 |
| 4.55 | 1.52 | 0.87 | 0.94 | 1.01 | 1.15 | 0.82 | 1.07 | 1.08 | 1.17 | 0.75 |
| 4.65 | 1.44 | 0.90 | 0.91 | 1.04 | 1.16 | 0.83 | 1.04 | 1.05 | 1.24 | 0.75 |
| 4.75 | 1.49 | 0.91 | 0.85 | 1.11 | 1.16 | 0.87 | 0.99 | 1.04 | 1.15 | 0.76 |
| 4.85 | 1.42 | 0.93 | 0.89 | 1.17 | 1.16 | 0.89 | 0.96 | 1.08 | 1.15 | 0.87 |
| 4.95 | 1.27 | 0.98 | 0.88 | 1.19 | 1.12 | 0.88 | 0.92 | 1.09 | 1.13 | 0.87 |
| 5.05 | 1.15 | 1.00 | 0.82 | 1.20 | 1.09 | 0.92 | 0.92 | 1.02 | 1.13 | 0.90 |
| 5.15 | 1.03 | 1.02 | 0.81 | 1.21 | 1.10 | 0.95 | 0.87 | 1.09 | 1.14 | 0.99 |
| 5.25 | 1.02 | 1.06 | 0.85 | 1.20 | 1.07 | 0.97 | 0.90 | 0.98 | 1.10 | 0.98 |
| 5.35 | 1.01 | 1.07 | 0.86 | 1.13 | 1.05 | 0.99 | 0.89 | 1.00 | 1.05 | 1.07 |
| 5.45 | 0.98 | 1.10 | 0.86 | 1.09 | 1.05 | 1.00 | 0.92 | 1.06 | 1.04 | 1.09 |
| 5.55 | 0.93 | 1.12 | 0.89 | 1.05 | 1.02 | 1.00 | 0.91 | 1.02 | 1.03 | 1.10 |
| 5.65 | 0.94 | 1.14 | 0.88 | 1.03 | 1.01 | 1.03 | 0.94 | 1.08 | 1.02 | 1.11 |
| 5.75 | 1.00 | 1.13 | 0.91 | 1.00 | 0.99 | 1.01 | 0.96 | 1.08 | 0.99 | 1.07 |
| 5.85 | 1.00 | 1.14 | 0.90 | 0.94 | 1.00 | 1.00 | 0.96 | 1.09 | 0.99 | 1.08 |
| 5.95 | 0.98 | 1.15 | 0.93 | 0.93 | 0.98 | 1.01 | 0.97 | 1.04 | 0.96 | 1.10 |

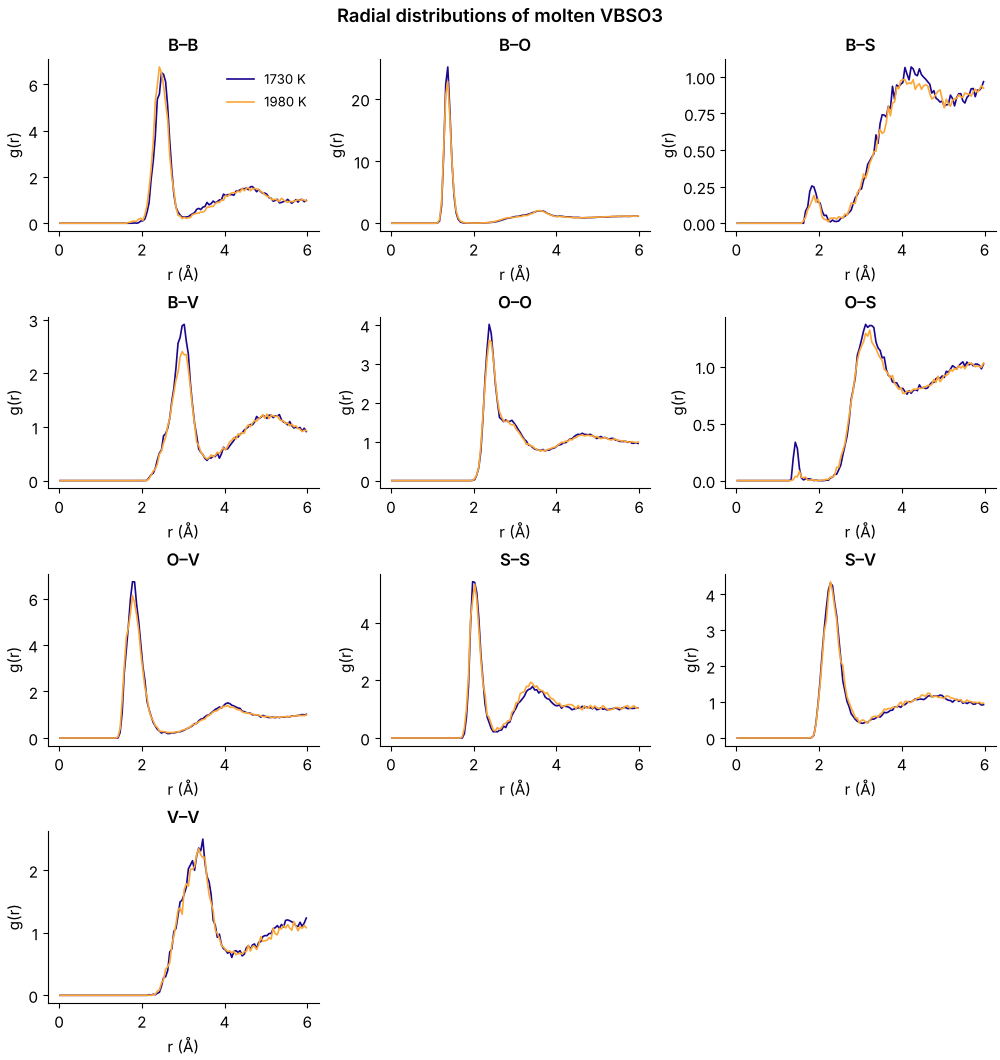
The radial distribution of each pair of elements in molten VBSO3, at 1730 and 1980 K.

The number of neighbours is the integral of 4πr²ρ g(r) out to the minimum after the first peak, on the finer steps. A peak under 0.8 doesn't count, and a pair is left out unless g(r), smoothed, then falls to under 1 and under 0.6 of the peak within the range gathered.

| T (K) | Pair | Peak (Å) | Height | Minimum (Å) | Of the second round the first | Of the first round the second |
| --- | --- | --- | --- | --- | --- | --- |
| 1730 | B–B | 2.48 | 6.5 | 3.05 | 1.80 | 1.80 |
| 1980 | B–B | 2.43 | 6.7 | 3.10 | 1.91 | 1.91 |
| 1730 | B–O | 1.38 | 25.1 | 2.05 | 2.96 | 0.99 |
| 1980 | B–O | 1.38 | 22.8 | 2.05 | 2.96 | 0.99 |
| 1730 | B–V | 3.03 | 2.9 | 3.60 | 1.62 | 1.62 |
| 1980 | B–V | 2.98 | 2.4 | 3.60 | 1.50 | 1.50 |
| 1730 | O–O | 2.38 | 4.0 | 3.75 | 6.34 | 6.34 |
| 1980 | O–O | 2.38 | 3.6 | 3.70 | 6.19 | 6.19 |
| 1730 | O–S | 3.12 | 1.4 | 4.20 | 1.96 | 5.89 |
| 1730 | O–V | 1.78 | 6.7 | 2.70 | 1.10 | 3.30 |
| 1980 | O–V | 1.78 | 6.1 | 2.70 | 1.09 | 3.26 |
| 1730 | S–S | 1.98 | 5.4 | 2.60 | 0.80 | 0.80 |
| 1980 | S–S | 2.02 | 5.3 | 2.55 | 0.81 | 0.81 |
| 1730 | S–V | 2.27 | 4.3 | 3.10 | 1.35 | 1.35 |
| 1980 | S–V | 2.27 | 4.4 | 3.15 | 1.41 | 1.41 |
| 1730 | V–V | 3.48 | 2.5 | 4.20 | 2.77 | 2.77 |
| 1980 | V–V | 3.38 | 2.3 | 4.35 | 2.98 | 2.98 |

The same integral, out to about a covalent bond's length, shows bonds between elements that were given negative nominal charges, which those charges don't allow for. The crystal's are counted for as many atoms. All runs began from one melt, so any beyond the crystal's may have formed while that was made.

| T (K) | Pair | Within (Å) | Bonds in the box |
| --- | --- | --- | --- |
| crystal at rest | O–S | 1.95 | 0.0 |
| crystal at rest | S–S | 2.40 | 40.0 |
| 1730 | O–S | 1.95 | 2.2 |
| 1730 | S–S | 2.40 | 24.5 |
| 1980 | O–S | 1.95 | 0.7 |
| 1980 | S–S | 2.40 | 25.0 |

### Diffusion

The mean squared displacement of B, in Å²:

| Time (ps) | 1730 K | 1980 K |
| --- | --- | --- |
| 0.1 | 0.32 | 0.39 |
| 0.2 | 0.64 | 0.81 |
| 0.3 | 0.89 | 1.15 |
| 0.4 | 1.08 | 1.43 |
| 0.7 | 1.48 | 2.03 |
| 1.2 | 1.87 | 2.65 |
| 1.9 | 2.35 | 3.46 |
| 3.1 | 3.15 | 4.73 |
| 5.0 | 4.40 | 6.79 |
| 7.5 | 5.70 | 9.27 |
| 10.0 | 7.02 | 11.36 |
| 12.5 | 8.20 | 13.57 |
| 15.0 | 9.70 | 16.06 |
| 17.5 | 10.59 | 18.68 |
| 20.0 | 12.45 | 21.42 |

The mean squared displacement of O, in Å²:

| Time (ps) | 1730 K | 1980 K |
| --- | --- | --- |
| 0.1 | 0.60 | 0.69 |
| 0.2 | 1.07 | 1.26 |
| 0.3 | 1.43 | 1.71 |
| 0.4 | 1.71 | 2.10 |
| 0.7 | 2.31 | 2.97 |
| 1.2 | 2.99 | 3.99 |
| 1.9 | 3.78 | 5.26 |
| 3.1 | 5.10 | 7.33 |
| 5.0 | 7.15 | 10.67 |
| 7.5 | 9.40 | 14.40 |
| 10.0 | 11.71 | 17.75 |
| 12.5 | 13.89 | 21.50 |
| 15.0 | 16.49 | 25.04 |
| 17.5 | 18.24 | 28.89 |
| 20.0 | 21.26 | 32.38 |

The mean squared displacement of S, in Å²:

| Time (ps) | 1730 K | 1980 K |
| --- | --- | --- |
| 0.1 | 0.65 | 0.74 |
| 0.2 | 1.52 | 1.73 |
| 0.3 | 2.31 | 2.62 |
| 0.4 | 3.00 | 3.43 |
| 0.7 | 4.68 | 5.51 |
| 1.2 | 6.65 | 8.10 |
| 1.9 | 8.83 | 11.14 |
| 3.1 | 12.35 | 16.32 |
| 5.0 | 17.76 | 24.12 |
| 7.5 | 23.85 | 34.29 |
| 10.0 | 29.73 | 45.07 |
| 12.5 | 35.71 | 56.09 |
| 15.0 | 42.08 | 65.24 |
| 17.5 | 47.21 | 75.15 |
| 20.0 | 52.95 | 86.85 |

The mean squared displacement of V, in Å²:

| Time (ps) | 1730 K | 1980 K |
| --- | --- | --- |
| 0.1 | 0.31 | 0.36 |
| 0.2 | 0.65 | 0.80 |
| 0.3 | 0.96 | 1.20 |
| 0.4 | 1.23 | 1.56 |
| 0.7 | 1.84 | 2.48 |
| 1.2 | 2.54 | 3.61 |
| 1.9 | 3.38 | 5.01 |
| 3.1 | 4.85 | 7.42 |
| 5.0 | 7.08 | 11.32 |
| 7.5 | 9.68 | 15.97 |
| 10.0 | 12.41 | 20.69 |
| 12.5 | 14.92 | 25.62 |
| 15.0 | 17.93 | 30.28 |
| 17.5 | 19.88 | 35.13 |
| 20.0 | 23.42 | 40.32 |

D is a sixth of the slope between a tenth and four tenths of the run, with an error from resampling the atoms. The table has it in 10⁻⁵ cm²/s, which is a tenth of an Å²/ps.

| Element | 1730 K | 1980 K |
| --- | --- | --- |
| B | 0.87 ± 0.09 | 1.61 ± 0.15 |
| O | 1.54 ± 0.10 | 2.41 ± 0.14 |
| S | 3.92 ± 0.40 | 6.91 ± 0.57 |
| V | 1.78 ± 0.16 | 3.21 ± 0.28 |

### Viscosity

The viscosity is V/kT times the integral of a shear stress's correlation with itself. Five independent shear stresses were followed, each in two halves of the run, and the error is the standard error of those ten. The table has the integral in mPa s against its upper limit.

| Limit (ps) | 1730 K | 1980 K |
| --- | --- | --- |
| 0.2 | 1.11 ± 0.08 | 1.05 ± 0.05 |
| 0.4 | 1.51 ± 0.15 | 1.36 ± 0.09 |
| 0.6 | 1.88 ± 0.23 | 1.61 ± 0.15 |
| 0.8 | 2.27 ± 0.29 | 1.80 ± 0.19 |
| 1.0 | 2.67 ± 0.36 | 1.98 ± 0.22 |
| 1.2 | 2.94 ± 0.39 | 2.16 ± 0.24 |
| 1.4 | 3.18 ± 0.46 | 2.21 ± 0.25 |
| 1.6 | 3.46 ± 0.52 | 2.31 ± 0.25 |
| 1.8 | 3.66 ± 0.58 | 2.38 ± 0.28 |
| 2.0 | 3.86 ± 0.62 | 2.47 ± 0.26 |
| 2.2 | 4.03 ± 0.70 | 2.51 ± 0.25 |
| 2.4 | 4.25 ± 0.75 | 2.54 ± 0.26 |
| 2.6 | 4.39 ± 0.80 | 2.54 ± 0.27 |
| 2.8 | 4.53 ± 0.84 | 2.49 ± 0.29 |
| 3.0 | 4.68 ± 0.88 | 2.47 ± 0.31 |
| 3.2 | 4.79 ± 0.94 | 2.39 ± 0.33 |
| 3.4 | 4.89 ± 0.98 | 2.35 ± 0.35 |
| 3.6 | 4.98 ± 1.03 | 2.28 ± 0.36 |
| 3.8 | 5.09 ± 1.06 | 2.16 ± 0.39 |
| 4.0 | 5.14 ± 1.08 | 2.07 ± 0.41 |

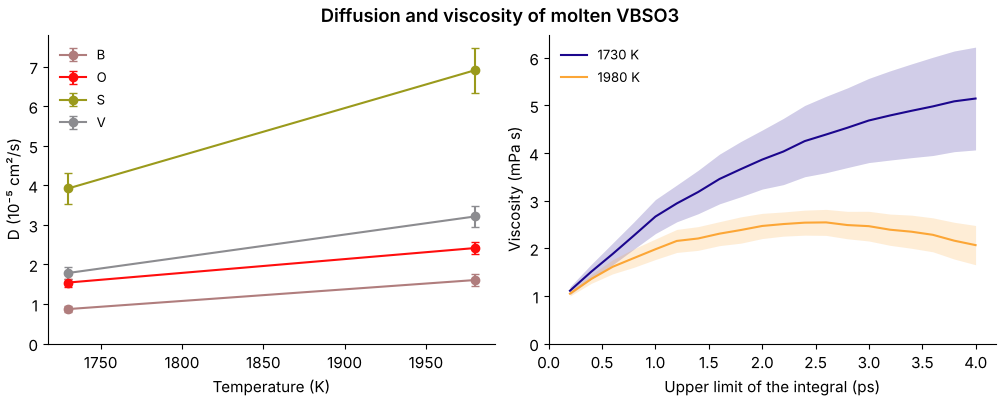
Each element's diffusion coefficient in molten VBSO3 against temperature (left), and the Green–Kubo integral of its shear stress with its standard error (right). Its noise grows with the limit, so a viscosity is read from the first stretch that rises by under 15%, if there is one, and leaves out any later drift.

Noise grows with the limit, so the value taken is the mean over the first stretch, from 0.6, 1, 1.4 or 2 ps to twice that, in which the integral rises by under 15%. Half that stretch's change is added to its error in quadrature. Failing such a stretch the last is used, and gives only a lower limit if the rise is larger than the error. At 1730 K it is over 4.60 ± 1.09 mPa s, from 2 to 4 ps. At 1980 K it is 2.43 ± 0.30 mPa s, from 1.4 to 2.8 ps.

In the runs of the melt the potential warned, for 1% of the configurations, that its answers are less reliable.

